# Simulated properties of Al3Co2Cu9B2P2Cl36, polymorph S186

The nominal charges in Al3Co2Cu9B2P2Cl36 are Al +3, Co +3, Cu +1, B +3, P +3 and Cl -1. A structure search gave the polymorphs and their orderings their names. “The learned potential” is the interatomic potential of that search. Our DFT code, like VASP, is a plane-wave DFT code. r²SCAN+EpsX is a hybrid whose share of exact exchange is set by the crystal's calculated ε∞. These logs supplement a report on the compound, whose other calculations supply the inputs that aren't derived here.

S186, an ordered state, as relaxed in r²SCAN+rVV10 with no U, in fractional coordinates:
P1; a 11.373, b 11.561, c 11.710, α 65.3, β 69.0, γ 66.6
Al 0.911 0.551 0.206
Al 0.664 0.666 0.664
Al 0.466 0.767 0.101
Co 0.254 0.899 0.528
Co 0.112 0.423 0.767
Cu 0.291 0.100 0.923
Cu 0.169 0.234 0.350
Cu 0.190 0.665 0.139
Cu 0.832 0.308 0.839
Cu 0.085 0.695 0.667
Cu 0.796 0.601 0.935
Cu 0.573 0.710 0.376
Cu 0.391 0.540 0.716
Cu 0.201 0.150 0.601
B 0.018 0.990 0.995
B 0.561 0.215 0.861
P 0.793 0.102 0.425
P 0.333 0.311 0.278
Cl 0.190 0.523 0.844
Cl 0.138 0.834 0.959
Cl 0.476 0.645 0.789
Cl 0.339 0.472 0.101
Cl 0.867 0.965 0.109
Cl 0.039 0.363 0.181
Cl 0.398 0.195 0.978
Cl 0.214 0.034 0.331
Cl 0.999 0.622 0.289
Cl 0.913 0.927 0.418
Cl 0.284 0.737 0.235
Cl 0.073 0.575 0.575
Cl 0.859 0.174 0.504
Cl 0.786 0.477 0.646
Cl 0.037 0.297 0.522
Cl 0.098 0.058 0.061
Cl 0.748 0.750 0.739
Cl 0.675 0.060 0.840
Cl 0.058 0.888 0.672
Cl 0.877 0.692 0.022
Cl 0.624 0.290 0.935
Cl 0.596 0.575 0.085
Cl 0.920 0.396 0.921
Cl 0.784 0.221 0.250
Cl 0.548 0.856 0.173
Cl 0.507 0.172 0.245
Cl 0.987 0.109 0.832
Cl 0.661 0.794 0.466
Cl 0.370 0.386 0.387
Cl 0.375 0.689 0.510
Cl 0.731 0.516 0.343
Cl 0.530 0.337 0.699
Cl 0.362 0.971 0.602
Cl 0.257 0.238 0.724
Cl 0.618 0.086 0.525
Cl 0.436 0.894 0.912
Al has 4 Cl at 2.13–2.17 Å; Co has 4 Cl at 2.26–2.32 Å; Cu has 3 or 4 Cl at 2.15–2.49 Å; B has 4 Cl at 1.80–1.89 Å; P has 3 or 4 Cl at 1.94–2.13 Å; Cu–P contacts of 2.13 Å.
By those neighbours, no two Al share an anion; no two Co share an anion; the Cu polyhedra share corners with one another and form isolated groups; no two B share an anion; no two P share an anion. All the bonds between cations and anions together form isolated groups and a three-dimensional network.

A calculation below may use another cell or other axes, or relax the structure again.

## Magnetism of Al3Co2Cu9B2P2Cl36, polymorph S186

These runs look for the magnetic ground state. They fix a Hubbard U, try several fillings of the open shells, and go on to compare spin orders where there are any to compare.

Starting structure, polymorph S186, as r²SCAN+rVV10 relaxed it
atoms  volume (Å³ an atom)
54     23.134

Our DFT code, linear response in r²SCAN+U, polymorph S186, in a first state, with U in = Co 4.0 eV, cell repeated 1×1×1
Crystal: 54 atoms, lattice volume = 1249.219 Å³
Co (atom 43 and its equivalents): n₀ = 7.2769, χ₀ = -0.1027 eV⁻¹, χ = -0.0709 eV⁻¹, U = 4.364 eV
Co (atom 44 and its equivalents): n₀ = 7.2953, χ₀ = -0.1198 eV⁻¹, χ = -0.0779 eV⁻¹, U = 4.493 eV

Our DFT code, linear response in r²SCAN+U, polymorph S186, in the lowest state of the search below, with U in = Co 4.43 eV, cell repeated 1×1×1
Crystal: 54 atoms, lattice volume = 1249.219 Å³
Co (atom 43 and its equivalents): n₀ = 7.2635, χ₀ = -0.0951 eV⁻¹, χ = -0.0674 eV⁻¹, U = 4.329 eV
Co (atom 44 and its equivalents): n₀ = 7.2804, χ₀ = -0.1103 eV⁻¹, χ = -0.0740 eV⁻¹, U = 4.456 eV

U by element, polymorph S186. The U used comes from the state before the last search, as the mean over that element's sites, and the last column is how far it moves when recalculated in that search's lowest state
element  U used (eV)  from             change (eV)
Co       4.43         linear response  -0.04

Occupation-matrix control in r²SCAN+U, polymorph S186, Co with 7 electrons: 12 of 12 starts converged (the shell has 10 high-spin fillings), and the lowest 10 are listed
start                            above lowest (eV an ion)  gap (eV)  moments (μB)
↑ z2 xz yz x2-y2 xy, ↓ x2-y2 xy  0.0000                    1.20      Co +2.62,+2.60
↑ z2 xz yz x2-y2 xy, ↓ z2 x2-y2  0.0002                    1.20      Co +2.62,+2.60
↑ z2 xz yz x2-y2, ↓ z2 yz x2-y2  0.0002                    1.20      Co +2.62,+2.60
↑ z2 xz yz x2-y2, ↓ z2 xz x2-y2  0.0002                    1.20      Co +2.62,+2.60
↑ z2 xz yz x2-y2 xy, ↓ yz x2-y2  0.3288                    1.19      Co +2.65,+2.62
↑ z2 xz yz x2-y2 xy, ↓ z2 yz     0.3291                    1.19      Co +2.65,+2.62
↑ z2 xz yz x2-y2 xy, ↓ z2 xz     0.3687                    1.20      Co +2.64,+2.63
↑ z2 xz yz x2-y2 xy, ↓ xz x2-y2  0.3690                    1.20      Co +2.64,+2.63
↑ z2 xz yz x2-y2 xy, ↓ z2 xy     0.3906                    1.20      Co +2.65,+2.63
↑ z2 xz yz x2-y2 xy, ↓ xz yz     0.8871                    1.18      Co +2.64,+2.61

Our DFT code, U-ramping in r²SCAN+U, polymorph S186 (some columns)
ramp step   1: up U = 0.0000 eV  F+E_penalty+E_count = -112457.49181319 eV  (n_scf = 32, accepted)
ramp step   2: up U = 0.2500 eV  F+E_penalty+E_count = -112457.37984025 eV  (n_scf = 15, accepted)
ramp step   3: up U = 0.5000 eV  F+E_penalty+E_count = -112457.27034040 eV  (n_scf = 16, accepted)
ramp step   4: up U = 1.0000 eV  F+E_penalty+E_count = -112457.05865289 eV  (n_scf = 19, accepted)
ramp step   5: up U = 1.5000 eV  F+E_penalty+E_count = -112456.85654291 eV  (n_scf = 19, accepted)
ramp step   6: up U = 2.2500 eV  F+E_penalty+E_count = -112456.57087642 eV  (n_scf = 21, accepted)
ramp step   7: up U = 3.0000 eV  F+E_penalty+E_count = -112456.30552505 eV  (n_scf = 22, accepted)
ramp step   8: up U = 3.7500 eV  F+E_penalty+E_count = -112456.05962159 eV  (n_scf = 22, accepted)
ramp step   9: up U = 4.4300 eV  F+E_penalty+E_count = -112455.85265426 eV  (n_scf = 23, accepted)

The routes to the ground state at that U, polymorph S186. Each is named for its start, which the run is free to leave. The fillings tried have the nominal charge's count of electrons, or one within an electron of it. Where none of them beat the state that the search began with, an element's lowest filling is that state's
route                          E (eV)         gap (eV)  moments (μB)
lowest of all                  -112455.85265  1.198     Co +2.62,+2.60
each element's lowest filling  -112455.85263  1.201     Co +2.62,+2.60
Our code's search              -112455.85265  1.198     Co +2.62,+2.60
U-ramping                      -112455.85265  1.198     Co +2.62,+2.60

The state that goes on, after relaxation of the cell and atoms in r²SCAN+U+D4, polymorph S186
state      atoms  volume (Å³ an atom)  space group  E (eV)         gap (eV)  moments (μB)
filling 1  54     23.816               P1           -112460.65896  1.146     Co +2.64,+2.63

The primitive cell to which the supercells and wavevectors below refer, and its spins, polymorph S186
a =  11.4637   0.0154  -0.0615  (Å; length 11.464)
b =   4.6060  10.7140   0.0306  (Å; length 11.662)
c =   4.2049   3.5142  10.4726  (Å; length 11.820)
element  fractional position   moment (μB)
Co       0.2587 0.8989 0.5259  +2.64
Co       0.1092 0.4240 0.7700  +2.63

Collinear spin orders in r²SCAN+U, polymorph S186: the lowest 12 of 12, each against parallel spins in its own supercell (rows of the matrix on the primitive cell)
supercell    spins  above parallel (meV a primitive cell)  gap (eV)
100/010/001  ud     -0.311                                 1.14
101/010/002  uddu   -0.311                                 1.15
100/010/002  uddu   -0.310                                 1.15
200/010/001  uddu   -0.308                                 1.15
100/011/002  uudd   -0.223                                 1.15
110/020/001  uudd   -0.218                                 1.15
100/011/002  uddu   -0.093                                 1.15
101/011/002  uddu   -0.093                                 1.15
110/020/001  uddu   -0.093                                 1.15
200/010/001  uudd   -0.002                                 1.15
101/010/002  uudd   -0.000                                 1.15
100/010/002  uudd   0.001                                  1.15

The order that is called the lowest from here on, polymorph S186
ud in 100/010/001

Heisenberg fit, E = −Σ J s·s′ over pairs of unit spins within 10.4 Å, polymorph S186: 12 orders, rms energy 0.206 meV, rms miss of an order that is left out 0.003 meV
pair   distance (Å)  pairs a cell  J (meV)  error (meV)
Co–Co  5.72–5.72     1             -0.046   0.001
Co–Co  7.19–7.19     1             -0.109   0.001
Co–Co  8.79–8.79     1             0.000    0.001
Co–Co  9.89–9.89     1             -0.000   0.001

Our DFT code, HSE06, polymorph S186, the lowest order, run in supercell 100/010/002
Crystal: 108 atoms, lattice volume = 2572.130 Å³
Magnetization: 0.0000 μB (482.0000 up, 482.0000 down)
Absolute magnetization: 12.2200 μB (∫|ρ↑−ρ↓|, with the PAW one-centre terms)
E sigma→0 (E₀):  -224480.006938 eV

Our DFT code, HSE06, polymorph S186, a rival (uddu in 100/010/002), run in supercell 100/010/002
Crystal: 108 atoms, lattice volume = 2572.130 Å³
Magnetization: 0.0000 μB (482.0000 up, 482.0000 down)
Absolute magnetization: 12.2205 μB (∫|ρ↑−ρ↓|, with the PAW one-centre terms)
E sigma→0 (E₀):  -224480.006939 eV

That rival above the lowest order, polymorph S186. It is the closest among the orders that fit one supercell with the lowest, kept their moments before the hybrid and differ from it in the fitted pairs' alignments. The hybrid's difference is rounded to a hundredth of a meV
functional  meV a primitive cell
r²SCAN+U    0.001
HSE06       -0.000
other orders that lie below that rival in r²SCAN+U and weren't run in HSE06: 1, the nearest within 0.000 meV of the lowest

Classical Monte Carlo on the fitted couplings, without anisotropy, polymorph S186. The order parameter m is the root of the spins' share in their strongest wavevector, and the other columns are the largest cell's. χ is from the net moment's mean square with nothing subtracted, so in a cell with a net moment it grows with the cell
T (K)   m, 432 spins  m, 1280 spins  m, 4032 spins  C (k_B a spin)  χ (μB/T a spin)  net moment / saturation  wavevector
0.0121  0.732         0.834          0.843          1.12            0.883            0.001                    0 0 0.5
0.016   0.578         0.742          0.768          1.04            0.852            0.001                    0 0 0.5
0.0213  0.454         0.607          0.694          1.00            0.925            0.002                    0 0 0.5
0.0282  0.387         0.356          0.560          1.00            0.911            0.002                    0 0 0.5
0.0374  0.378         0.341          0.313          0.95            0.887            0.002                    0 0 0.5
0.0497  0.337         0.276          0.212          1.08            0.876            0.002                    0 0 0.417
0.0659  0.325         0.257          0.178          1.01            0.892            0.003                    0.083 0 0.5

Peaks in that Monte Carlo, polymorph S186
spins  peak of m's variance (K)  maximum of smoothed C (K)  its height (k_B a spin)
432    0.02                      0.0198                     1.07
1280   0.04                      0.0228                     1.07
4032   0.03                      0.0815                     1.15
peak of m's variance for 8 sets of couplings drawn from the fit's errors, each cooled through half as many temperatures, 432 spins (K): 0.03, 0.02, 0.02, 0.02, 0.01, 0.03, 0.03, 0.04
their standard deviation (K): 0.01
m at the lowest temperature (0.0121 K), from the smallest cell to the largest: 0.732, 0.834, 0.843
the largest cell's strongest wavevector at the 13 temperatures below the peak: 0 0 0.5 at 13
its highest m there: 0.843

The lowest order after its own relaxation in r²SCAN+U+D4, polymorph S186
state         atoms  volume (Å³ an atom)  space group  E (eV)         gap (eV)  moments (μB)
lowest order  54     23.816               P1           -112460.65927  1.141     Co +2.64,-2.63



Our DFT code, the lowest of the runs with spin–orbit coupling, polymorph S186. Fully relativistic potentials give this energy a zero of its own.
r²SCAN+U gives a shell that isn't half full too little orbital moment, in an f shell by several times, so its orbital and total moments here are unreliable
Magnetization: |M| = 0.0007 μB,  M = (-0.0007, +0.0002, +0.0003) μB
E sigma→0 (E₀):  -112424.302126 eV
--- Hubbard shell moments (per corrected site; Tr N in electrons; μ in μ_B) ---
  shell 0 (Co): Tr N=7.2474  μ_S=(+0.8793, +2.1264, +1.4606)  μ_L=(+0.0325, +0.0751, +0.0532)  μ=(+0.9117, +2.2015, +1.5138)
  shell 1 (Co): Tr N=7.2559  μ_S=(-0.8763, -2.1193, -1.4557)  μ_L=(-0.0317, -0.0786, -0.0547)  μ=(-0.9080, -2.1980, -1.5105)

Classical Monte Carlo on the fitted couplings, with an anisotropy of 0.0000, 0.0444, 0.0658 meV a spin (the principal values over the cell's 2 spins), polymorph S186. The order parameter m is the root of the spins' share in their strongest wavevector, and the other columns are the largest cell's. χ is from the net moment's mean square with nothing subtracted, so in a cell with a net moment it grows with the cell
T (K)   m, 432 spins  m, 1280 spins  m, 4032 spins  C (k_B a spin)  χ (μB/T a spin)  net moment / saturation  wavevector
0.0836  0.402         0.447          0.263          1.18            0.645            0.003                    0.083 0 0.167
0.111   0.396         0.441          0.260          1.04            0.586            0.003                    0.083 0 0.167
0.148   0.389         0.432          0.253          1.08            0.646            0.004                    0.083 0 0.167
0.198   0.370         0.376          0.250          1.21            0.624            0.004                    0.083 0 0.167
0.263   0.358         0.279          0.199          1.61            0.703            0.005                    0 0 0.25
0.351   0.280         0.184          0.118          1.83            0.855            0.006                    0.417 0 0.417
0.467   0.216         0.137          0.084          0.97            0.953            0.008                    0.417 0 0.917
0.623   0.179         0.113          0.070          0.66            0.896            0.009                    0.417 0 0.333

Peaks in that Monte Carlo, polymorph S186
spins  peak of m's variance (K)  maximum of smoothed C (K)  its height (k_B a spin)
432    0.32                      0.304                      1.98
1280   0.25                      0.283                      1.99
4032   0.26                      0.304                      2.00
peak of m's variance for 8 sets of couplings drawn from the fit's errors, each cooled through half as many temperatures, 432 spins (K): 0.3, 0.3, 0.29, 0.29, 0.26, 0.23, 0.26, 0.34
their standard deviation (K): 0.03
m at the lowest temperature (0.0121 K), from the smallest cell to the largest: 0.414, 0.462, 0.272
the largest cell's strongest wavevector at the 43 temperatures below the peak: 0.083 0 0.167 at 38; 0.333 0 0.75 at 4; 0.083 0 0 at 1
its highest m there: 0.272, too low to establish an order with one wavevector

Our DFT code, high-frequency dielectric tensor by linear response in HSE06, polymorph S186, and the hybrid's share of exact exchange
  3.032    0.014    0.008
  0.014    3.016   -0.078
  0.008   -0.078    2.902
3 / trace = 3 / 8.950 = 0.335

On the structure relaxed in r2SCAN+EpsX+D4, polymorph S186 (54 atoms, P1, 24.027 Å³ an atom). The gaps are between the points of a coarse k-mesh, and so are upper limits
method and order                E (eV)         gap (eV)  net moment (μB)  moments (μB)
r2SCAN+EpsX+D4, lowest order    -112428.49274  4.557     0.0              Co +2.67,-2.67
r2SCAN+EpsX+D4, parallel spins  -112428.49291  4.57      6.0              Co +2.67,+2.67
HSE06+D4, lowest order          -112250.66877  2.707     0.0              Co +2.59,-2.58

The lowest order's own cell after that relaxation, and its moments over 0.3 μB, polymorph S186
a =  11.5201   0.0483   0.0099  (Å; length 11.520)
b =   4.6594  10.7824   0.0268  (Å; length 11.746)
c =   4.3009   3.5126  10.4756  (Å; length 11.856)
element  fractional position   moment (μB)
Co       0.2563 0.9033 0.5243  +2.67
Co       0.1118 0.4268 0.7698  -2.67

### Limits

An order is the lowest only among the collinear ones that were tried, and on the one state of the open shells that they started from. Any temperature is for classical spins with fitted couplings. For an open f shell that isn't half filled, those leave out the shell's large anisotropy, and the temperature is no prediction.

## Thermal expansion and heat capacity of polymorph S186

The phonons here are calculated in the learned interatomic potential that was used for the structure search.

A harmonic crystal doesn't expand. A real one does because its frequencies change with strain, so that straining it can lower the phonons' free energy at the cost of some elastic energy. Two routes are taken. The first expands to first order about the static structure, which gives every direction. The second finds the least of the free energy over several volumes, which also gives the bulk modulus against temperature, but it keeps the static shape of the cell at each volume. Neither includes the change of frequency that the phonons' own amplitudes bring.

### Polymorph S186

The structure (P1, 54 atoms) was taken from DFT and relaxed again in the learned potential, since phonons need a structure at rest in the forces that are used. Its volume went from 23.134 to 24.037 Å³ per atom, a change of 3.9%, and the furthest that an atom moved within the cell was 0.577 Å. The conventional cell is then a = 11.511, b = 11.732 and c = 11.820 Å, with α = 65.6°, β = 68.8° and γ = 66.8°.

The force constants come from moving each of the 54 atoms of the primitive cell by ±0.02 Å along three axes, in a supercell of 324 atoms whose shortest repeat is 19.8 Å. On a mesh of 6×6×6 wave vectors, which avoids Γ, the frequencies reach 23.45 THz and average 6.25 THz. As interpolated, the lowest is imaginary, at 0.07i THz, and the 0.01% of the modes that are imaginary or under 0.1 THz are left out of every sum.

The softest interpolated modes were calculated again in supercells that hold their wave vectors, which are given in the conventional cell's reciprocal axes.

| q | Atoms in the supercell | Lowest mode as interpolated (THz) | Calculated directly (THz) |
| --- | --- | --- | --- |
| (−1/13, 1/13, 1/13) | 702 | 0.08i | 0.18 |

The mesh's modes are spread as follows, per atom of the crystal. Each mode is divided among the elements by their shares of its kinetic energy.

| Frequency (THz) | All | B | Al | P | Cl | Co | Cu |
| --- | --- | --- | --- | --- | --- | --- | --- |
| 0.00 to 0.78 | 0.0609 | 0.0005 | 0.0016 | 0.0022 | 0.0361 | 0.0033 | 0.0170 |
| 0.78 to 1.56 | 0.3819 | 0.0021 | 0.0068 | 0.0091 | 0.1938 | 0.0133 | 0.1568 |
| 1.56 to 2.35 | 0.4491 | 0.0023 | 0.0077 | 0.0056 | 0.2803 | 0.0201 | 0.1332 |
| 2.35 to 3.13 | 0.2783 | 0.0015 | 0.0079 | 0.0016 | 0.1996 | 0.0162 | 0.0515 |
| 3.13 to 3.91 | 0.2186 | 0.0003 | 0.0114 | 0.0046 | 0.1627 | 0.0076 | 0.0319 |
| 3.91 to 4.69 | 0.0741 | 0.0013 | 0.0023 | 0.0001 | 0.0544 | 0.0018 | 0.0142 |
| 4.69 to 5.47 | 0.2025 | 0.0001 | 0.0124 | 0.0002 | 0.1669 | 0.0015 | 0.0214 |
| 5.47 to 6.25 | 0.1421 | 0.0003 | 0.0015 | 0.0037 | 0.1244 | 0.0005 | 0.0118 |
| 6.25 to 7.04 | 0.1469 | 0.0004 | 0.0033 | 0.0002 | 0.1238 | 0.0006 | 0.0187 |
| 7.04 to 7.82 | 0.1936 | 0.0005 | 0.0013 | 0.0095 | 0.1639 | 0.0020 | 0.0164 |
| 7.82 to 8.60 | 0.1646 | 0.0034 | 0.0001 | 0.0004 | 0.1443 | 0.0107 | 0.0056 |
| 8.60 to 9.38 | 0.0761 | 0.0000 | 0.0001 | 0.0037 | 0.0523 | 0.0176 | 0.0025 |
| 9.38 to 10.16 | 0.0926 | 0.0007 | 0.0001 | 0.0000 | 0.0672 | 0.0156 | 0.0091 |
| 10.16 to 10.94 | 0.0556 | 0.0000 | 0.0003 | 0.0000 | 0.0549 | 0.0001 | 0.0003 |
| 10.94 to 11.73 | 0.0185 | 0.0000 | 0.0000 | 0.0000 | 0.0095 | 0.0001 | 0.0089 |
| 11.73 to 12.51 | 0.0370 | 0.0003 | 0.0000 | 0.0000 | 0.0367 | 0.0000 | 0.0001 |
| 13.29 to 14.07 | 0.0432 | 0.0000 | 0.0162 | 0.0000 | 0.0270 | 0.0000 | 0.0000 |
| 14.07 to 14.85 | 0.0489 | 0.0001 | 0.0317 | 0.0003 | 0.0167 | 0.0000 | 0.0001 |
| 14.85 to 15.63 | 0.1013 | 0.0001 | 0.0540 | 0.0121 | 0.0350 | 0.0000 | 0.0001 |
| 15.63 to 16.42 | 0.0473 | 0.0001 | 0.0079 | 0.0220 | 0.0170 | 0.0000 | 0.0003 |
| 18.76 to 19.54 | 0.0185 | 0.0163 | 0.0000 | 0.0001 | 0.0021 | 0.0000 | 0.0000 |
| 19.54 to 20.33 | 0.0749 | 0.0339 | 0.0001 | 0.0233 | 0.0175 | 0.0000 | 0.0000 |
| 20.33 to 21.11 | 0.0362 | 0.0151 | 0.0000 | 0.0121 | 0.0090 | 0.0000 | 0.0000 |
| 22.67 to 23.45 | 0.0370 | 0.0319 | 0.0000 | 0.0001 | 0.0050 | 0.0000 | 0.0000 |

#### Heat capacity and entropy

With x = hν/kT, a mode adds k·x²eˣ/(eˣ − 1)² to the heat capacity, k[x/(eˣ − 1) − ln(1 − e⁻ˣ)] to the entropy, and hν/2 + kT ln(1 − e⁻ˣ) to the free energy. These are averaged over the mesh, and given per atom. The mean square frequency is 67.27 THz², which corresponds to a Debye temperature of (h/k)·√(5⟨ν²⟩/3) = 508 K.

| T (K) | Free energy (meV) | Energy (meV) | Entropy (k) | Cv (k) | Cv (J/(g K)) |
| --- | --- | --- | --- | --- | --- |
| 0 | 38.78 | 38.78 | 0.0000 | 0.0000 | 0.0000 |
| 30 | 38.46 | 39.43 | 0.3723 | 0.6553 | 0.1381 |
| 40 | 38.05 | 40.10 | 0.5944 | 0.8918 | 0.1879 |
| 50 | 37.44 | 40.95 | 0.8152 | 1.0894 | 0.2296 |
| 75 | 35.12 | 43.74 | 1.3350 | 1.4811 | 0.3121 |
| 100 | 31.73 | 47.26 | 1.8031 | 1.7737 | 0.3738 |
| 125 | 27.38 | 51.33 | 2.2238 | 1.9952 | 0.4205 |
| 150 | 22.17 | 55.82 | 2.6033 | 2.1659 | 0.4564 |
| 200 | 9.50 | 65.71 | 3.2620 | 2.4065 | 0.5072 |
| 250 | −5.79 | 76.44 | 3.8169 | 2.5624 | 0.5400 |
| 300 | −23.28 | 87.72 | 4.2940 | 2.6674 | 0.5621 |
| 350 | −42.70 | 99.38 | 4.7110 | 2.7404 | 0.5775 |
| 400 | −63.81 | 111.31 | 5.0805 | 2.7926 | 0.5885 |
| 450 | −86.43 | 123.43 | 5.4117 | 2.8311 | 0.5966 |
| 500 | −110.40 | 135.69 | 5.7116 | 2.8600 | 0.6027 |
| 600 | −161.95 | 160.52 | 6.2368 | 2.8997 | 0.6111 |
| 700 | −217.67 | 185.62 | 6.6858 | 2.9248 | 0.6164 |
| 800 | −277.01 | 210.91 | 7.0776 | 2.9416 | 0.6199 |
| 900 | −339.53 | 236.31 | 7.4248 | 2.9534 | 0.6224 |
| 1000 | −404.87 | 261.80 | 7.7364 | 2.9620 | 0.6242 |

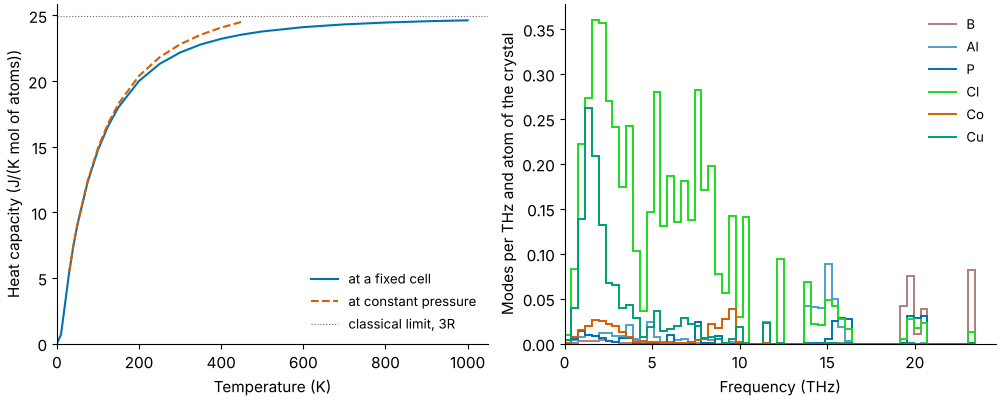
The lattice's heat capacity in S186 (left), and the density of the phonons from which it comes, divided among the elements by their shares of each mode's kinetic energy (right). The curve at constant pressure ends before the strain from warming passes 1.7% in the mean or 3% in one direction.

#### Stiffness

The cell was strained by ±0.6% in each of the six Voigt directions, with shears as engineering strains, and its atoms were relaxed each time. x, y and z are the Cartesian axes in which the conventional cell's unit vectors are a = (1.000, 0.000, 0.000), b = (0.393, 0.919, 0.000), c = (0.362, 0.295, 0.885). Stresses are in GPa, and positive in tension.

| Strain | xx | yy | zz | yz | xz | xy | Energy (meV/atom) | Largest shift (Å) |
| --- | --- | --- | --- | --- | --- | --- | --- | --- |
| +xx | 0.156 | 0.061 | 0.049 | −0.003 | 0.005 | 0.014 | 0.073 | 0.027 |
| −xx | −0.164 | −0.064 | −0.052 | 0.003 | −0.004 | −0.015 | 0.073 | 0.027 |
| +yy | 0.062 | 0.107 | 0.045 | −0.004 | −0.001 | −0.005 | 0.050 | 0.038 |
| −yy | −0.065 | −0.109 | −0.048 | 0.002 | 0.001 | 0.004 | 0.055 | 0.049 |
| +zz | 0.049 | 0.048 | 0.108 | 0.001 | 0.017 | −0.002 | 0.051 | 0.020 |
| −zz | −0.052 | −0.049 | −0.117 | −0.001 | −0.018 | 0.001 | 0.054 | 0.020 |
| +yz | −0.003 | −0.005 | 0.000 | 0.031 | −0.001 | −0.002 | 0.016 | 0.013 |
| −yz | 0.003 | 0.005 | −0.002 | −0.031 | 0.001 | 0.002 | 0.016 | 0.012 |
| +xz | 0.004 | 0.000 | 0.017 | −0.001 | 0.036 | −0.002 | 0.016 | 0.015 |
| −xz | −0.004 | 0.001 | −0.018 | 0.001 | −0.037 | 0.002 | 0.016 | 0.015 |
| +xy | 0.014 | −0.007 | −0.002 | −0.002 | −0.002 | 0.037 | 0.019 | 0.012 |
| −xy | −0.015 | 0.008 | 0.001 | 0.002 | 0.002 | −0.038 | 0.017 | 0.012 |

Each column of the stiffness is the difference between two such stresses over 0.012. So C₁₁ = (0.156 − (−0.164))/0.012 = 26.6 GPa. Making the matrix symmetric and giving it the relaxed structure's symmetry changes no entry by more than 0.3 GPa.

| C (GPa) | xx | yy | zz | yz | xz | xy |
| --- | --- | --- | --- | --- | --- | --- |
| xx | 26.6 | 10.5 | 8.4 | −0.5 | 0.7 | 2.4 |
| yy | 10.5 | 18.0 | 7.9 | −0.7 | −0.1 | −1.0 |
| zz | 8.4 | 7.9 | 18.8 | 0.2 | 2.9 | −0.2 |
| yz | −0.5 | −0.7 | 0.2 | 5.2 | −0.2 | −0.3 |
| xz | 0.7 | −0.1 | 2.9 | −0.2 | 6.1 | −0.4 |
| xy | 2.4 | −1.0 | −0.2 | −0.3 | −0.4 | 6.3 |

Its least eigenvalue is 4.4 GPa, so it resists every strain. Its inverse is the compliance S, and one over the sum of S's upper left nine entries is the static bulk modulus under even pressure, 12.2 GPa.

#### Grüneisen parameters

The force constants were calculated again in each of the twelve strained cells. A mode with eigenvector e and angular frequency ω then has γᵢ = −⟨e|∂D/∂εᵢ|e⟩/(2ω²) = −∂ln ω/∂εᵢ, where D is the dynamical matrix, and its volume parameter is the mean of γ along x, y and z. The optical modes at Γ are these. Modes within 0.005 THz share their mean. No separate long-range electric term is added to the phonons, so the splitting of longitudinal from transverse optical modes is missing at Γ and rough near it.

| Mode | THz | Mostly | γ xx | γ yy | γ zz | γ volume |
| --- | --- | --- | --- | --- | --- | --- |
| 4 | 0.72 | Cl 65% | 1.96 | 0.34 | 4.53 | 2.28 |
| 5 | 0.96 | Cl 58% | 2.28 | −2.14 | 3.74 | 1.29 |
| 6 | 0.97 | Cl 50% | 1.31 | 0.05 | 2.09 | 1.15 |
| 7 | 1.00 | Cl 69% | 3.43 | −0.67 | 3.76 | 2.17 |
| 8 | 1.01 | Cl 51% | 2.23 | −0.61 | 2.71 | 1.44 |
| 9 | 1.10 | Cl 52% | 1.55 | 1.22 | 1.62 | 1.46 |
| 10 | 1.12 | Cl 48% | 0.27 | 2.23 | 1.37 | 1.29 |
| 11 | 1.15 | Cl 50% | 1.74 | 0.05 | 1.34 | 1.04 |
| 12 | 1.19 | Cl 49% | 0.79 | −0.75 | 2.51 | 0.85 |
| 13 | 1.22 | Cl 52% | 1.16 | 0.49 | 1.87 | 1.17 |
| 14 | 1.25 | Cu 63% | 1.03 | 0.14 | 0.90 | 0.69 |
| 15 | 1.27 | Cl 55% | 1.03 | 1.42 | 2.68 | 1.71 |
| 16 | 1.30 | Cu 55% | 0.73 | 0.81 | 1.14 | 0.90 |
| 17 | 1.35 | Cl 47% | 0.68 | 1.08 | 1.25 | 1.00 |
| 18 | 1.38 | Cu 52% | 0.79 | 1.30 | 1.76 | 1.28 |
| 19 | 1.41 | Cu 47% | 1.16 | 0.67 | 2.19 | 1.34 |
| 20 | 1.42 | Cl 58% | 1.30 | 2.45 | 1.00 | 1.58 |
| 21 | 1.48 | Cu 53% | 0.94 | −0.51 | 1.48 | 0.64 |
| 22 | 1.51 | Cl 47% | 1.09 | 1.05 | 1.96 | 1.37 |
| 23 | 1.54 | Cl 67% | 1.62 | 1.42 | 1.74 | 1.60 |
| 24 | 1.54 | Cl 70% | 1.98 | 0.92 | 1.48 | 1.46 |
| 25 | 1.57 | Cl 52% | 1.72 | −0.41 | 1.06 | 0.79 |
| 26 | 1.60 | Cu 52% | 0.59 | 0.99 | 1.23 | 0.94 |
| 27 | 1.61 | Cl 50% | 1.46 | 0.24 | 1.32 | 1.01 |
| 28 | 1.65 | Cl 55% | 1.08 | 0.19 | 1.02 | 0.77 |
| 29 | 1.68 | Cl 69% | 2.49 | 0.38 | 1.55 | 1.47 |
| 30 | 1.71 | Cl 56% | 0.82 | 0.10 | 1.47 | 0.80 |
| 31 | 1.73 | Cl 59% | 1.39 | 1.13 | 1.39 | 1.30 |
| 32 | 1.79 | Cl 55% | 0.81 | 0.71 | 1.05 | 0.86 |
| 33 | 1.81 | Cl 58% | 1.20 | −0.24 | 1.02 | 0.66 |
| 34 | 1.84 | Cl 64% | 1.94 | 1.35 | 1.57 | 1.62 |
| 35 | 1.87 | Cl 55% | 1.71 | 0.12 | 1.49 | 1.11 |
| 36 | 1.92 | Cl 65% | 1.55 | 1.35 | 1.43 | 1.45 |
| 37 | 1.97 | Cl 67% | 1.59 | 0.92 | 1.01 | 1.17 |
| 38 | 1.98 | Cl 64% | 2.03 | 1.67 | 1.26 | 1.65 |
| 39 | 2.01 | Cl 65% | 1.83 | 1.99 | 2.40 | 2.07 |
| 40 | 2.04 | Cl 67% | 1.44 | 1.05 | 1.66 | 1.39 |
| 41 | 2.09 | Cl 64% | 1.59 | 0.91 | 1.39 | 1.30 |
| 42 | 2.11 | Cl 62% | 0.90 | 0.30 | 1.66 | 0.95 |
| 43 | 2.16 | Cl 73% | 1.84 | 1.39 | 1.51 | 1.58 |
| 44 | 2.18 | Cl 65% | 2.06 | 1.10 | 1.05 | 1.41 |
| 45 | 2.23 | Cl 62% | 1.79 | 0.71 | 0.91 | 1.14 |
| 46 | 2.26 | Cl 73% | 1.46 | 1.43 | 1.37 | 1.42 |
| 47 | 2.27 | Cl 64% | 1.01 | 0.52 | 0.73 | 0.76 |
| 48 | 2.32 | Cl 65% | 1.92 | 1.78 | 1.14 | 1.61 |
| 49 | 2.33 | Cl 71% | 1.92 | 1.78 | 1.14 | 1.61 |
| 50 | 2.36 | Cl 73% | 1.15 | 1.14 | 0.64 | 0.97 |
| 51 | 2.47 | Cl 79% | 1.66 | 1.71 | 0.84 | 1.40 |
| 52 | 2.51 | Cl 78% | 1.13 | 1.37 | 1.09 | 1.19 |
| 53 | 2.55 | Cl 63% | 1.44 | 1.36 | 0.91 | 1.24 |
| 54 | 2.66 | Cl 67% | 1.64 | 0.66 | 0.86 | 1.05 |
| 55 | 2.68 | Cl 71% | 1.35 | 1.65 | 1.03 | 1.34 |
| 56 | 2.70 | Cl 75% | 1.67 | 1.78 | 1.06 | 1.50 |
| 57 | 2.75 | Cl 73% | 1.56 | 1.35 | 1.30 | 1.40 |
| 58 | 2.82 | Cl 87% | 1.84 | 1.72 | 1.80 | 1.79 |
| 59 | 2.86 | Cl 71% | 1.37 | 0.94 | 0.83 | 1.05 |
| 60 | 2.97 | Cl 73% | 0.81 | 1.66 | 0.84 | 1.10 |
| 61 | 2.99 | Cl 65% | 1.04 | 0.77 | 0.81 | 0.87 |
| 62 | 3.03 | Cl 63% | 1.33 | 1.29 | 1.33 | 1.32 |
| 63 | 3.09 | Cl 72% | 1.42 | 1.54 | 0.93 | 1.29 |
| 64 | 3.13 | Cl 64% | 0.50 | 0.28 | 0.63 | 0.47 |
| 65 | 3.19 | Cl 71% | 0.36 | 1.13 | 0.53 | 0.67 |
| 66 | 3.27 | Cl 71% | 0.69 | 0.76 | 0.57 | 0.67 |
| 67 | 3.39 | Cl 79% | 1.38 | 1.20 | 0.93 | 1.17 |
| 68 | 3.47 | Cl 71% | 1.69 | 1.15 | 0.90 | 1.25 |
| 69 | 3.55 | Cl 77% | 0.63 | 0.85 | 0.69 | 0.72 |
| 70 | 3.56 | Cl 78% | 1.30 | 0.67 | 0.72 | 0.90 |
| 71 | 3.60 | Cl 75% | 1.11 | 0.94 | 0.88 | 0.98 |
| 72 | 3.66 | Cl 77% | 1.17 | 1.24 | 0.79 | 1.07 |
| 73 | 3.72 | Cl 77% | 1.20 | 0.84 | 1.09 | 1.04 |
| 74 | 3.75 | Cl 75% | 1.25 | 0.97 | 0.84 | 1.02 |
| 75 | 3.84 | Cl 76% | 1.76 | 1.18 | 1.14 | 1.36 |
| 76 | 4.01 | Cl 77% | 1.60 | 1.32 | 0.77 | 1.23 |
| 77 | 4.19 | Cl 71% | 1.16 | 1.13 | 0.61 | 0.96 |
| 78 | 4.26 | Cl 71% | 1.33 | 1.14 | 0.82 | 1.10 |
| 79 | 4.50 | Cl 75% | 1.47 | 2.18 | 0.49 | 1.38 |
| 80 | 4.75 | Cl 74% | 0.37 | 0.50 | 0.51 | 0.46 |
| 81 | 4.85 | Cl 75% | 0.98 | 1.06 | 1.30 | 1.11 |
| 82 | 4.91 | Cl 74% | 0.11 | 0.11 | 0.14 | 0.12 |
| 83 | 4.99 | Cl 81% | 0.58 | 0.49 | 0.29 | 0.45 |
| 84 | 5.09 | Cl 77% | 1.45 | 0.75 | 0.59 | 0.93 |
| 85 | 5.14 | Cl 66% | 0.58 | 0.61 | 0.44 | 0.54 |
| 86 | 5.24 | Cl 87% | 0.69 | 1.03 | 0.70 | 0.81 |
| 87 | 5.29 | Cl 85% | 1.10 | 0.99 | 1.18 | 1.09 |
| 88 | 5.33 | Cl 95% | 0.57 | 0.42 | 0.41 | 0.47 |
| 89 | 5.35 | Cl 96% | 0.26 | 0.27 | 0.35 | 0.30 |
| 90 | 5.42 | Cl 97% | 0.50 | 0.28 | 0.40 | 0.39 |
| 91 | 5.51 | Cl 96% | 0.68 | 0.36 | 0.33 | 0.46 |
| 92 | 5.62 | Cl 85% | 1.15 | 0.76 | 0.62 | 0.84 |
| 93 | 5.73 | Cl 85% | 0.90 | 0.98 | 1.04 | 0.97 |
| 94 | 5.95 | Cl 84% | 0.68 | 0.36 | 0.13 | 0.39 |
| 95 | 6.02 | Cl 83% | 0.86 | 0.57 | 0.39 | 0.61 |
| 96 | 6.12 | Cl 88% | 0.77 | 0.61 | 0.70 | 0.69 |
| 97 | 6.17 | Cl 89% | 0.36 | 0.53 | 0.55 | 0.48 |
| 98 | 6.26 | Cl 85% | 1.02 | 0.76 | 0.90 | 0.89 |
| 99 | 6.28 | Cl 86% | 0.78 | 0.71 | 0.45 | 0.65 |
| 100 | 6.48 | Cl 85% | 1.15 | 0.91 | 0.81 | 0.96 |
| 101 | 6.60 | Cl 84% | 0.73 | 0.63 | 0.66 | 0.67 |
| 102 | 6.71 | Cl 82% | 0.82 | 0.75 | 0.60 | 0.72 |
| 103 | 6.78 | Cl 85% | 0.72 | 0.85 | 0.62 | 0.73 |
| 104 | 6.80 | Cl 86% | 0.67 | 0.81 | 0.70 | 0.73 |
| 105 | 6.86 | Cl 84% | 0.69 | 0.82 | 0.41 | 0.64 |
| 106 | 7.05 | Cl 84% | 0.70 | 0.85 | 0.59 | 0.71 |
| 107 | 7.13 | Cl 81% | 0.37 | 0.76 | 0.42 | 0.52 |
| 108 | 7.20 | Cl 85% | 0.97 | 0.20 | 0.44 | 0.53 |
| 109 | 7.31 | Cl 85% | 1.10 | 0.46 | 0.39 | 0.65 |
| 110 | 7.46 | Cl 83% | 0.23 | 0.18 | 0.03 | 0.15 |
| 111 | 7.49 | Cl 79% | 0.62 | 0.23 | 0.99 | 0.61 |
| 112 | 7.58 | Cl 88% | 0.64 | 0.62 | 0.17 | 0.48 |
| 113 | 7.64 | Cl 84% | 0.17 | 0.14 | 0.10 | 0.14 |
| 114 | 7.67 | Cl 87% | 0.51 | 0.40 | 0.20 | 0.37 |
| 115 | 7.71 | Cl 84% | 0.31 | 0.18 | 0.10 | 0.20 |
| 116 | 7.81 | Cl 90% | 0.44 | 0.35 | 0.30 | 0.36 |
| 117 | 7.86 | Cl 87% | 0.53 | 0.45 | 0.28 | 0.42 |
| 118 | 7.87 | Cl 88% | 0.36 | 0.50 | 0.21 | 0.36 |
| 119 | 8.00 | Cl 94% | 0.13 | 0.16 | 0.14 | 0.14 |
| 120 | 8.04 | Cl 94% | 0.24 | 0.08 | 0.19 | 0.17 |
| 121 | 8.27 | Cl 95% | 0.22 | 0.05 | 0.13 | 0.13 |
| 122 | 8.40 | Cl 90% | 0.15 | 0.11 | 0.19 | 0.15 |
| 123 | 8.45 | Cl 81% | 0.14 | 0.26 | 0.20 | 0.20 |
| 124 | 8.53 | Cl 84% | 0.38 | 0.44 | 0.21 | 0.34 |
| 125 | 8.59 | Cl 74% | 0.42 | 0.38 | 0.27 | 0.35 |
| 126 | 8.88 | Cl 74% | 0.10 | 0.53 | 0.32 | 0.32 |
| 127 | 8.94 | Cl 67% | 0.14 | 0.11 | 0.18 | 0.14 |
| 128 | 8.97 | Cl 71% | 0.05 | 0.04 | 0.15 | 0.08 |
| 129 | 9.20 | Cl 64% | 0.30 | 0.32 | 0.28 | 0.30 |
| 130 | 9.44 | Cl 88% | 0.70 | 0.40 | 0.11 | 0.41 |
| 131 | 9.50 | Cl 64% | 0.41 | 0.38 | 0.15 | 0.31 |
| 132 | 9.66 | Cl 93% | 0.57 | 0.10 | 0.20 | 0.29 |
| 133 | 9.72 | Cl 58% | 0.49 | 0.29 | 0.22 | 0.33 |
| 134 | 9.99 | Cl 60% | 1.02 | −0.33 | 0.40 | 0.36 |
| 135 | 10.39 | Cl 99% | 0.15 | 0.10 | 0.17 | 0.14 |
| 136 | 10.43 | Cl 99% | 0.19 | 0.07 | 0.16 | 0.14 |
| 137 | 10.48 | Cl 99% | 0.21 | 0.11 | 0.18 | 0.17 |
| 138 | 11.61 | Cl 51% | 0.13 | 0.77 | 0.10 | 0.34 |
| 139 | 12.14 | Cl 99% | 0.16 | 0.09 | 0.06 | 0.10 |
| 140 | 12.17 | Cl 99% | 0.11 | 0.05 | 0.12 | 0.09 |
| 141 | 13.86 | Al 65% | 0.01 | −0.03 | 0.14 | 0.04 |
| 142 | 13.96 | Cl 93% | 0.01 | 0.03 | 0.02 | 0.02 |
| 143 | 13.99 | Al 58% | 0.01 | 0.21 | 0.19 | 0.14 |
| 144 | 14.46 | Al 65% | 0.16 | 0.15 | 0.11 | 0.14 |
| 145 | 14.84 | Al 62% | 0.21 | 0.03 | 0.27 | 0.17 |
| 146 | 14.87 | Al 65% | 0.21 | 0.01 | 0.19 | 0.14 |
| 147 | 14.96 | Al 62% | 0.25 | 0.01 | 0.18 | 0.15 |
| 148 | 15.12 | Al 65% | 0.18 | 0.09 | 0.11 | 0.12 |
| 149 | 15.35 | Al 60% | 0.19 | 0.12 | 0.06 | 0.12 |
| 150 | 15.41 | P 46% | 0.09 | −0.62 | −0.01 | −0.18 |
| 151 | 15.63 | Al 55% | 0.25 | 0.17 | 0.04 | 0.15 |
| 152 | 15.80 | P 54% | 0.07 | 0.01 | 0.11 | 0.06 |
| 153 | 16.06 | P 59% | −0.03 | 0.13 | 0.06 | 0.06 |
| 154 | 19.22 | B 88% | 0.25 | −0.12 | −0.01 | 0.04 |
| 155 | 19.60 | B 87% | −0.02 | −0.01 | 0.06 | 0.01 |
| 156 | 19.76 | B 65% | 0.01 | 0.03 | −0.02 | 0.01 |
| 157 | 19.86 | P 57% | −0.05 | −0.03 | 0.01 | −0.02 |
| 158 | 20.04 | P 52% | 0.07 | 0.03 | 0.00 | 0.04 |
| 159 | 20.31 | B 80% | 0.04 | −0.15 | 0.02 | −0.03 |
| 160 | 20.52 | P 59% | 0.06 | 0.05 | −0.01 | 0.03 |
| 161 | 23.06 | B 86% | 0.11 | 0.11 | 0.06 | 0.09 |
| 162 | 23.40 | B 86% | 0.11 | 0.07 | 0.04 | 0.07 |

Over the whole mesh, with the branches numbered by frequency at each wave vector:

| Branch | Range (THz) | Mean γ | Its standard deviation | Heat capacity at 300 K (k) | Mostly |
| --- | --- | --- | --- | --- | --- |
| 1 | 0.07i to 0.71 | 1.96 | 0.71 | 0.981 | Cl 59% |
| 2 | 0.16 to 0.79 | 1.74 | 0.42 | 0.999 | Cl 59% |
| 3 | 0.27 to 0.83 | 1.91 | 0.48 | 0.999 | Cl 60% |
| 4 | 0.69 to 0.86 | 1.79 | 0.46 | 0.999 | Cl 60% |
| 5 | 0.77 to 0.93 | 1.69 | 0.37 | 0.998 | Cl 59% |
| 6 | 0.85 to 0.96 | 1.59 | 0.45 | 0.998 | Cl 58% |
| 7 | 0.90 to 1.01 | 1.59 | 0.44 | 0.998 | Cl 58% |
| 8 | 0.95 to 1.05 | 1.43 | 0.40 | 0.998 | Cl 56% |
| 9 | 0.99 to 1.10 | 1.50 | 0.36 | 0.998 | Cl 56% |
| 10 | 1.04 to 1.12 | 1.37 | 0.34 | 0.997 | Cl 53% |
| 11 | 1.10 to 1.15 | 1.26 | 0.36 | 0.997 | Cl 51% |
| 12 | 1.13 to 1.20 | 1.21 | 0.30 | 0.997 | Cl 49% |
| 13 | 1.17 to 1.24 | 1.09 | 0.23 | 0.997 | Cl 47% |
| 14 | 1.21 to 1.27 | 1.01 | 0.22 | 0.997 | Cu 47% |
| 15 | 1.24 to 1.30 | 1.06 | 0.18 | 0.997 | Cl 47% |
| 16 | 1.28 to 1.35 | 1.07 | 0.24 | 0.996 | Cl 47% |
| 17 | 1.30 to 1.37 | 1.09 | 0.23 | 0.996 | Cu 47% |
| 18 | 1.33 to 1.42 | 1.10 | 0.25 | 0.996 | Cl 47% |
| 19 | 1.34 to 1.43 | 1.08 | 0.25 | 0.996 | Cu 47% |
| 20 | 1.39 to 1.46 | 1.11 | 0.23 | 0.996 | Cu 47% |
| 21 | 1.42 to 1.51 | 1.03 | 0.25 | 0.995 | Cl 48% |
| 22 | 1.45 to 1.52 | 1.06 | 0.31 | 0.995 | Cl 48% |
| 23 | 1.47 to 1.56 | 1.07 | 0.26 | 0.995 | Cl 50% |
| 24 | 1.51 to 1.58 | 1.04 | 0.31 | 0.995 | Cl 51% |
| 25 | 1.55 to 1.61 | 1.11 | 0.27 | 0.995 | Cl 51% |
| 26 | 1.58 to 1.63 | 1.19 | 0.32 | 0.995 | Cl 55% |
| 27 | 1.61 to 1.67 | 1.26 | 0.30 | 0.994 | Cl 57% |
| 28 | 1.64 to 1.69 | 1.23 | 0.32 | 0.994 | Cl 57% |
| 29 | 1.67 to 1.72 | 1.34 | 0.27 | 0.994 | Cl 60% |
| 30 | 1.70 to 1.75 | 1.34 | 0.27 | 0.994 | Cl 59% |
| 31 | 1.72 to 1.79 | 1.36 | 0.26 | 0.993 | Cl 60% |
| 32 | 1.75 to 1.82 | 1.32 | 0.23 | 0.993 | Cl 60% |
| 33 | 1.79 to 1.86 | 1.24 | 0.27 | 0.993 | Cl 58% |
| 34 | 1.82 to 1.88 | 1.36 | 0.26 | 0.993 | Cl 63% |
| 35 | 1.85 to 1.90 | 1.18 | 0.33 | 0.993 | Cl 61% |
| 36 | 1.87 to 1.94 | 1.23 | 0.28 | 0.992 | Cl 62% |
| 37 | 1.90 to 1.98 | 1.18 | 0.28 | 0.992 | Cl 61% |
| 38 | 1.94 to 2.01 | 1.39 | 0.19 | 0.992 | Cl 65% |
| 39 | 1.99 to 2.06 | 1.36 | 0.23 | 0.991 | Cl 65% |
| 40 | 2.03 to 2.09 | 1.32 | 0.18 | 0.991 | Cl 63% |
| 41 | 2.06 to 2.11 | 1.35 | 0.16 | 0.991 | Cl 65% |
| 42 | 2.10 to 2.15 | 1.34 | 0.22 | 0.990 | Cl 67% |
| 43 | 2.14 to 2.20 | 1.30 | 0.23 | 0.990 | Cl 66% |
| 44 | 2.17 to 2.23 | 1.31 | 0.16 | 0.990 | Cl 67% |
| 45 | 2.20 to 2.25 | 1.25 | 0.19 | 0.989 | Cl 67% |
| 46 | 2.23 to 2.27 | 1.21 | 0.20 | 0.989 | Cl 69% |
| 47 | 2.26 to 2.31 | 1.19 | 0.20 | 0.989 | Cl 69% |
| 48 | 2.29 to 2.35 | 1.29 | 0.17 | 0.989 | Cl 71% |
| 49 | 2.32 to 2.40 | 1.43 | 0.21 | 0.988 | Cl 73% |
| 50 | 2.37 to 2.45 | 1.48 | 0.19 | 0.988 | Cl 74% |
| 51 | 2.43 to 2.49 | 1.37 | 0.13 | 0.987 | Cl 74% |
| 52 | 2.46 to 2.54 | 1.40 | 0.15 | 0.987 | Cl 73% |
| 53 | 2.51 to 2.56 | 1.40 | 0.19 | 0.986 | Cl 73% |
| 54 | 2.59 to 2.65 | 1.09 | 0.18 | 0.985 | Cl 70% |
| 55 | 2.63 to 2.71 | 1.12 | 0.17 | 0.985 | Cl 69% |
| 56 | 2.68 to 2.75 | 1.18 | 0.22 | 0.985 | Cl 69% |
| 57 | 2.72 to 2.79 | 1.25 | 0.14 | 0.984 | Cl 70% |
| 58 | 2.77 to 2.84 | 1.33 | 0.18 | 0.983 | Cl 74% |
| 59 | 2.83 to 2.87 | 1.42 | 0.14 | 0.983 | Cl 76% |
| 60 | 2.90 to 2.97 | 1.10 | 0.09 | 0.982 | Cl 75% |
| 61 | 2.93 to 3.01 | 1.09 | 0.11 | 0.981 | Cl 70% |
| 62 | 2.98 to 3.07 | 0.96 | 0.15 | 0.981 | Cl 67% |
| 63 | 3.07 to 3.12 | 0.86 | 0.23 | 0.980 | Cl 68% |
| 64 | 3.11 to 3.16 | 0.70 | 0.17 | 0.979 | Cl 68% |
| 65 | 3.15 to 3.21 | 0.77 | 0.11 | 0.979 | Cl 70% |
| 66 | 3.27 to 3.32 | 0.85 | 0.10 | 0.977 | Cl 70% |
| 67 | 3.34 to 3.41 | 1.07 | 0.05 | 0.976 | Cl 76% |
| 68 | 3.43 to 3.48 | 1.14 | 0.08 | 0.975 | Cl 77% |
| 69 | 3.49 to 3.56 | 1.00 | 0.14 | 0.974 | Cl 76% |
| 70 | 3.56 to 3.60 | 0.93 | 0.12 | 0.973 | Cl 77% |
| 71 | 3.60 to 3.64 | 0.91 | 0.08 | 0.973 | Cl 77% |
| 72 | 3.62 to 3.70 | 1.14 | 0.13 | 0.972 | Cl 74% |
| 73 | 3.70 to 3.74 | 1.01 | 0.04 | 0.971 | Cl 75% |
| 74 | 3.73 to 3.80 | 0.98 | 0.06 | 0.970 | Cl 72% |
| 75 | 3.83 to 3.87 | 1.16 | 0.11 | 0.969 | Cl 80% |
| 76 | 4.01 to 4.05 | 1.38 | 0.08 | 0.966 | Cl 75% |
| 77 | 4.16 to 4.19 | 0.93 | 0.04 | 0.964 | Cl 73% |
| 78 | 4.25 to 4.28 | 1.11 | 0.04 | 0.962 | Cl 70% |
| 79 | 4.47 to 4.51 | 1.35 | 0.02 | 0.958 | Cl 76% |
| 80 | 4.74 to 4.78 | 0.57 | 0.05 | 0.953 | Cl 74% |
| 81 | 4.84 to 4.88 | 0.81 | 0.19 | 0.951 | Cl 75% |
| 82 | 4.89 to 4.94 | 0.24 | 0.08 | 0.950 | Cl 77% |
| 83 | 4.99 to 5.02 | 0.37 | 0.06 | 0.948 | Cl 80% |
| 84 | 5.08 to 5.13 | 0.76 | 0.10 | 0.946 | Cl 71% |
| 85 | 5.13 to 5.20 | 0.74 | 0.07 | 0.945 | Cl 71% |
| 86 | 5.23 to 5.27 | 0.91 | 0.10 | 0.943 | Cl 86% |
| 87 | 5.26 to 5.32 | 0.65 | 0.20 | 0.942 | Cl 92% |
| 88 | 5.32 to 5.37 | 0.54 | 0.14 | 0.941 | Cl 93% |
| 89 | 5.35 to 5.40 | 0.51 | 0.11 | 0.941 | Cl 93% |
| 90 | 5.42 to 5.48 | 0.54 | 0.09 | 0.939 | Cl 95% |
| 91 | 5.48 to 5.52 | 0.48 | 0.07 | 0.938 | Cl 96% |
| 92 | 5.58 to 5.69 | 1.00 | 0.09 | 0.935 | Cl 84% |
| 93 | 5.68 to 5.75 | 0.91 | 0.05 | 0.933 | Cl 86% |
| 94 | 5.85 to 5.96 | 0.80 | 0.16 | 0.929 | Cl 82% |
| 95 | 5.97 to 6.01 | 0.18 | 0.17 | 0.927 | Cl 87% |
| 96 | 6.10 to 6.16 | 0.65 | 0.06 | 0.923 | Cl 88% |
| 97 | 6.13 to 6.19 | 0.54 | 0.06 | 0.922 | Cl 88% |
| 98 | 6.20 to 6.30 | 0.71 | 0.10 | 0.921 | Cl 87% |
| 99 | 6.28 to 6.41 | 0.86 | 0.08 | 0.918 | Cl 83% |
| 100 | 6.48 to 6.59 | 0.87 | 0.05 | 0.914 | Cl 86% |
| 101 | 6.58 to 6.63 | 0.69 | 0.04 | 0.912 | Cl 85% |
| 102 | 6.67 to 6.74 | 0.72 | 0.03 | 0.909 | Cl 83% |
| 103 | 6.73 to 6.78 | 0.72 | 0.01 | 0.908 | Cl 83% |
| 104 | 6.79 to 6.82 | 0.74 | 0.01 | 0.907 | Cl 86% |
| 105 | 6.86 to 6.96 | 0.61 | 0.02 | 0.904 | Cl 83% |
| 106 | 7.02 to 7.05 | 0.69 | 0.01 | 0.901 | Cl 85% |
| 107 | 7.07 to 7.16 | 0.53 | 0.02 | 0.898 | Cl 82% |
| 108 | 7.18 to 7.29 | 0.59 | 0.02 | 0.896 | Cl 85% |
| 109 | 7.28 to 7.36 | 0.65 | 0.02 | 0.893 | Cl 85% |
| 110 | 7.44 to 7.46 | 0.26 | 0.10 | 0.890 | Cl 82% |
| 111 | 7.48 to 7.51 | 0.48 | 0.11 | 0.888 | Cl 80% |
| 112 | 7.57 to 7.61 | 0.39 | 0.04 | 0.886 | Cl 85% |
| 113 | 7.63 to 7.65 | 0.32 | 0.11 | 0.884 | Cl 88% |
| 114 | 7.65 to 7.67 | 0.25 | 0.09 | 0.884 | Cl 86% |
| 115 | 7.71 to 7.73 | 0.22 | 0.04 | 0.882 | Cl 85% |
| 116 | 7.79 to 7.81 | 0.38 | 0.02 | 0.880 | Cl 90% |
| 117 | 7.85 to 7.89 | 0.39 | 0.02 | 0.878 | Cl 88% |
| 118 | 7.87 to 7.92 | 0.40 | 0.01 | 0.877 | Cl 87% |
| 119 | 7.99 to 8.01 | 0.14 | 0.01 | 0.874 | Cl 93% |
| 120 | 8.03 to 8.05 | 0.18 | 0.00 | 0.873 | Cl 94% |
| 121 | 8.25 to 8.27 | 0.13 | 0.00 | 0.866 | Cl 95% |
| 122 | 8.39 to 8.42 | 0.15 | 0.01 | 0.862 | Cl 91% |
| 123 | 8.45 to 8.47 | 0.23 | 0.02 | 0.860 | Cl 80% |
| 124 | 8.51 to 8.54 | 0.33 | 0.02 | 0.858 | Cl 84% |
| 125 | 8.59 to 8.60 | 0.36 | 0.02 | 0.856 | Cl 74% |
| 126 | 8.85 to 8.90 | 0.27 | 0.02 | 0.848 | Cl 73% |
| 127 | 8.94 to 8.97 | 0.06 | 0.02 | 0.845 | Cl 69% |
| 128 | 8.98 to 9.10 | 0.18 | 0.03 | 0.843 | Cl 68% |
| 129 | 9.17 to 9.21 | 0.31 | 0.01 | 0.838 | Cl 65% |
| 130 | 9.44 to 9.45 | 0.41 | 0.01 | 0.830 | Cl 89% |
| 131 | 9.49 to 9.52 | 0.31 | 0.01 | 0.828 | Cl 63% |
| 132 | 9.65 to 9.67 | 0.29 | 0.00 | 0.823 | Cl 92% |
| 133 | 9.73 to 9.78 | 0.34 | 0.00 | 0.820 | Cl 59% |
| 134 | 9.99 to 10.02 | 0.36 | 0.00 | 0.812 | Cl 60% |
| 135 | 10.36 to 10.39 | 0.13 | 0.00 | 0.799 | Cl 99% |
| 136 | 10.42 to 10.47 | 0.14 | 0.01 | 0.797 | Cl 99% |
| 137 | 10.47 to 10.50 | 0.17 | 0.01 | 0.795 | Cl 99% |
| 138 | 11.61 to 11.62 | 0.33 | 0.00 | 0.756 | Cl 51% |
| 139 | 12.13 to 12.14 | 0.10 | 0.00 | 0.737 | Cl 99% |
| 140 | 12.17 to 12.18 | 0.10 | 0.00 | 0.736 | Cl 99% |
| 141 | 13.86 to 13.91 | 0.05 | 0.01 | 0.673 | Al 65% |
| 142 | 13.96 to 13.97 | 0.00 | 0.00 | 0.670 | Cl 98% |
| 143 | 14.00 to 14.27 | 0.14 | 0.02 | 0.665 | Al 64% |
| 144 | 14.37 to 14.50 | 0.13 | 0.00 | 0.653 | Al 65% |
| 145 | 14.73 to 14.87 | 0.18 | 0.02 | 0.640 | Al 65% |
| 146 | 14.85 to 14.95 | 0.13 | 0.02 | 0.636 | Al 62% |
| 147 | 14.96 to 15.12 | 0.15 | 0.02 | 0.631 | Al 63% |
| 148 | 15.12 to 15.25 | 0.11 | 0.02 | 0.626 | Al 63% |
| 149 | 15.33 to 15.38 | 0.08 | 0.04 | 0.619 | Al 55% |
| 150 | 15.41 to 15.50 | −0.11 | 0.05 | 0.615 | P 39% |
| 151 | 15.58 to 15.74 | 0.14 | 0.02 | 0.608 | Al 53% |
| 152 | 15.80 to 15.87 | 0.08 | 0.01 | 0.601 | P 53% |
| 153 | 16.06 to 16.14 | 0.06 | 0.01 | 0.592 | P 59% |
| 154 | 19.22 to 19.32 | 0.03 | 0.01 | 0.478 | B 88% |
| 155 | 19.60 to 19.70 | 0.01 | 0.01 | 0.466 | B 78% |
| 156 | 19.71 to 19.81 | 0.00 | 0.01 | 0.462 | B 64% |
| 157 | 19.86 to 19.98 | −0.01 | 0.01 | 0.457 | P 47% |
| 158 | 20.02 to 20.08 | 0.03 | 0.01 | 0.452 | P 54% |
| 159 | 20.31 to 20.40 | −0.02 | 0.01 | 0.442 | B 77% |
| 160 | 20.52 to 20.59 | 0.03 | 0.00 | 0.436 | P 58% |
| 161 | 23.06 to 23.12 | 0.10 | 0.00 | 0.357 | B 86% |
| 162 | 23.39 to 23.45 | 0.08 | 0.00 | 0.347 | B 86% |

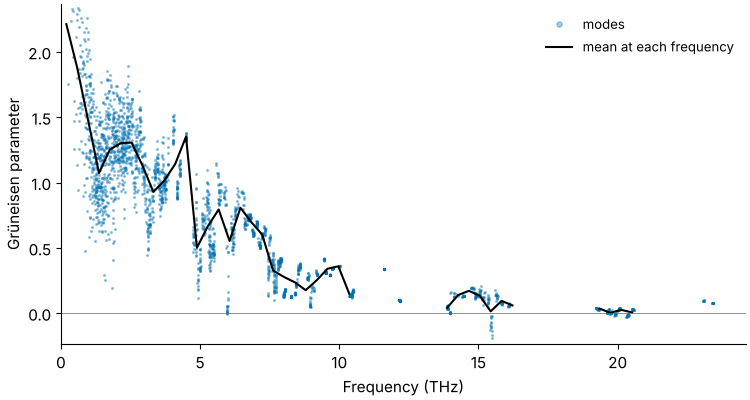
The volume Grüneisen parameters of 2,500 modes of S186 picked at random from the mesh, of which 12 lie outside the plot. A positive one softens as the crystal swells. Modes with a negative one hold 1.2% of the heat capacity at 300 K.

#### Expansion to first order

Warming at a fixed cell builds up a thermal pressure, positive in compression, whose slope with temperature is Σ c·γᵢ/V over the modes, where c is a mode's heat capacity. Letting the cell yield turns that into α = S·Σ c·γ/V. At 300 K, Cv = 2.6674 k per atom and V = 24.037 Å³ per atom, so Cv/V = 1.5321 MPa/K.

| Direction | γ, weighted by heat capacity | Thermal pressure's slope (MPa/K) | α (10⁻⁶/K) |
| --- | --- | --- | --- |
| xx | 0.967 | 1.481 | 31.45 |
| yy | 0.658 | 1.008 | 11.23 |
| zz | 0.919 | 1.407 | 60.29 |
| yz | −0.044 | −0.068 | −10.94 |
| xz | 0.027 | 0.041 | −25.04 |
| xy | 0.090 | 0.138 | 12.00 |

The first three add up to a volume coefficient of 103.0×10⁻⁶/K, and the shears are engineering strains. The tensor's principal values are 9.5, 27.6, 65.9×10⁻⁶/K. Zero-point motion alone swells the static cell by 0.82% in volume. The heat capacity at constant pressure adds T·V·α·C·α, which is 0.0753 k per atom at 300 K.

| T (K) | γ = αBV/Cv | α along a (10⁻⁶/K) | along b | along c | α volume | Volume over the static one (%) | Cp (J/(K mol of atoms)) |
| --- | --- | --- | --- | --- | --- | --- | --- |
| 30 | 1.299 | 11.29 | −0.32 | 22.00 | 40.08 | 0.865 | 5.461 |
| 40 | 1.247 | 14.98 | 2.44 | 26.54 | 52.37 | 0.912 | 7.440 |
| 50 | 1.201 | 17.83 | 4.90 | 29.62 | 61.63 | 0.969 | 9.100 |
| 75 | 1.102 | 22.61 | 9.53 | 34.35 | 76.85 | 1.144 | 12.407 |
| 100 | 1.027 | 25.49 | 12.54 | 37.08 | 85.76 | 1.348 | 14.896 |
| 125 | 0.972 | 27.34 | 14.52 | 38.82 | 91.33 | 1.570 | 16.798 |
| 150 | 0.931 | 28.58 | 15.84 | 39.99 | 95.00 | 1.803 | 18.278 |
| 200 | 0.876 | 30.09 | 17.40 | 41.42 | 99.30 | 2.290 | 20.399 |
| 250 | 0.842 | 30.94 | 18.22 | 42.20 | 101.61 | 2.793 | 21.814 |
| 300 | 0.820 | 31.45 | 18.69 | 42.67 | 102.97 | 3.305 | 22.804 |
| 350 | 0.805 | 31.78 | 18.99 | 42.98 | 103.83 | 3.822 | 23.527 |
| 400 | 0.794 | 32.01 | 19.19 | 43.18 | 104.41 | 4.343 | 24.076 |
| 450 | 0.786 | 32.18 | 19.32 | 43.32 | 104.82 | 4.866 | 24.510 |

Under 30 K the mesh is too coarse for the few modes that count. By 500 K the strain from warming has passed 1.7% in the mean or 3% in one direction, and a theory of first order gives no value.

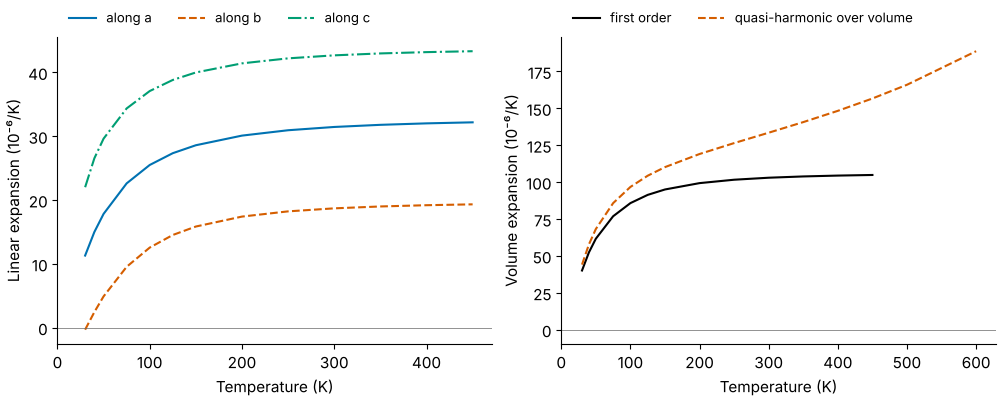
The coefficients of thermal expansion of S186, along the conventional cell's axes to first order (left) and of its volume (right). The first-order curves end before the strain from warming passes 1.7% in the mean or 3% in one direction. The quasi-harmonic curve ends where its least free energy leaves the volumes in the fit, or at 1,000 K.

#### The quasi-harmonic approximation over volume

At each of these volumes the cell's shape and the atoms were relaxed in the static potential, and the phonons were calculated again. Energies are in meV per atom, the static one being measured from the static minimum.

| Change (%) | Volume (Å³/atom) | Static energy | Static pressure (GPa) | Lowest mode (THz) | Mean (THz) | Phonons' free energy at 0 K | 300 K | 600 K | 900 K | In the fit |
| --- | --- | --- | --- | --- | --- | --- | --- | --- | --- | --- |
| −3.5 | 23.196 | 1.20 | 0.458 | 0.02i | 6.332 | 39.28 | −21.28 | −158.03 | −333.68 | yes |
| −2.0 | 23.556 | 0.39 | 0.260 | 0.09i | 6.297 | 39.06 | −22.31 | −160.06 | −336.71 | yes |
| −1.0 | 23.797 | 0.10 | 0.130 | 0.06i | 6.275 | 38.93 | −22.71 | −160.83 | −337.86 | yes |
| 0.0 | 24.037 | 0.00 | 0.000 | 0.07i | 6.251 | 38.78 | −23.28 | −161.94 | −339.52 | yes |
| 1.0 | 24.278 | 0.09 | −0.116 | 0.08i | 6.225 | 38.62 | −23.99 | −163.33 | −341.59 | yes |
| 2.0 | 24.518 | 0.35 | −0.225 | 0.09i | 6.202 | 38.47 | −24.62 | −164.56 | −343.43 | yes |
| 3.5 | 24.878 | 1.02 | −0.370 | 0.10i | 6.168 | 38.27 | −25.56 | −166.40 | −346.17 | yes |
| 5.0 | 25.239 | 2.00 | −0.496 | 0.11i | 6.137 | 38.07 | −26.45 | −168.14 | −348.77 | yes |
| 7.0 | 25.720 | 3.71 | −0.637 | 0.12i | 6.099 | 37.84 | −27.64 | −170.48 | −352.26 | yes |
| 9.5 | 26.321 | 6.37 | −0.777 | 0.13i | 6.059 | 37.59 | −28.94 | −173.03 | −356.07 | yes |

Modes that are imaginary or under 0.1 THz are left out of the sums, and take their entropy with them. So the fit uses the longest run of volumes round the static one in which a real lowest mode keeps a third of its frequency, the share that is left out changes by under 0.05%, the cell relaxed, and the results lie on smooth curves.

The static energy is fitted by a third-order Birch–Murnaghan curve, which gives the calculated pressures within 0.03 GPa, and the phonons' free energy by a parabola, which misses it at 300 K by at most 0.129 meV per atom. Their sum F is least at the equilibrium volume. There B = V·∂²F/∂V², α = (∂s/∂V)/B with s the entropy, and Cp = Cv + T·V·B·α².

| T (K) | Volume (Å³/atom) | B (GPa) | α volume (10⁻⁶/K) | The same to first order | Cp (J/(K mol of atoms)) |
| --- | --- | --- | --- | --- | --- |
| 0 | 24.2279 | 11.7 | 0.0 | 0.0 | 0.000 |
| 50 | 24.2685 | 11.4 | 68.2 | 61.6 | 9.174 |
| 75 | 24.3153 | 11.3 | 85.7 | 76.8 | 12.479 |
| 100 | 24.3716 | 11.1 | 96.7 | 85.8 | 14.968 |
| 125 | 24.4325 | 10.9 | 104.3 | 91.3 | 16.870 |
| 150 | 24.4989 | 10.6 | 110.1 | 95.0 | 18.353 |
| 200 | 24.6395 | 10.2 | 119.0 | 99.3 | 20.489 |
| 250 | 24.7911 | 9.8 | 126.4 | 101.6 | 21.932 |
| 300 | 24.9528 | 9.3 | 133.5 | 103.0 | 22.965 |
| 350 | 25.1247 | 8.9 | 140.7 | 103.8 | 23.748 |
| 400 | 25.3067 | 8.4 | 148.3 | 104.4 | 24.378 |
| 450 | 25.5004 | 8.0 | 156.7 | 104.8 | 24.914 |
| 500 | 25.7067 | 7.5 | 166.0 | none | 25.399 |
| 600 | 26.1652 | 6.5 | 188.7 | none | 26.322 |

By 700 K the least free energy has left the volumes in the fit, and no value is given.

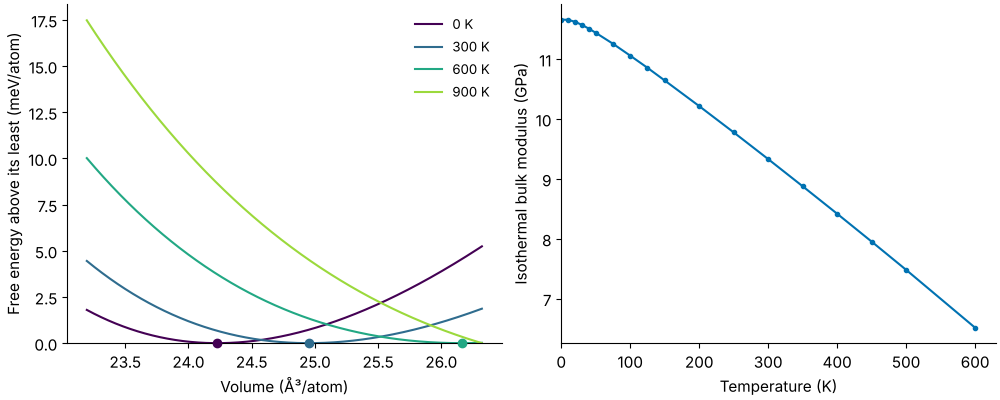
The fitted quasi-harmonic free energy of S186 against volume, each curve measured from its own lowest value, with a dot on each minimum that lies inside the range (left). The bulk modulus is the curvature at the minimum (right).

#### Error bars

The first-order calculation was repeated with a supercell of 216 atoms, a mesh of 6×6×4 and strains of ±1.0%. Its lowest mode is 0.08 THz. At 300 K the two runs give the following.

| Run | α along a (10⁻⁶/K) | along b | along c | α volume | γ = αBV/Cv | Static B (GPa) | Cp (J/(K mol of atoms)) | Entropy (J/(K mol of atoms)) |
| --- | --- | --- | --- | --- | --- | --- | --- | --- |
| Main | 31.45 | 18.69 | 42.67 | 102.97 | 0.82 | 12.20 | 22.80 | 35.70 |
| Repeated | 27.59 | 12.88 | 40.24 | 112.83 | 0.90 | 12.20 | 22.92 | 35.70 |

The fit over volume was repeated without an outer volume.

| Fit | B (GPa) | α volume (10⁻⁶/K) |
| --- | --- | --- |
| All volumes | 9.33 | 133.47 |
| Without the smallest | 9.45 | 131.93 |
| Without the largest | 8.90 | 144.69 |

| Value | Source | Arithmetic | Change |
| --- | --- | --- | --- |
| Volume expansion, first order (10⁻⁶/K) | supercell, mesh and strain | 112.83 − 102.97 | 9.86 |
| Volume expansion, first order (10⁻⁶/K) | the two theories | 133.47 − 102.97 | 30.50 |
| Volume expansion, quasi-harmonic over volume (10⁻⁶/K) | the two theories | 102.97 − 133.47 | −30.50 |
| Volume expansion, quasi-harmonic over volume (10⁻⁶/K) | the fit's range | 144.69 − 133.47 | 11.22 |
| Grüneisen parameter, αBV/Cv | supercell, mesh and strain | 0.90 − 0.82 | 0.08 |
| Grüneisen parameter, αBV/Cv | the two theories | 30.50 × 0.0080, which is BV/Cv in 10⁶ K | 0.24 |
| Cp (J/(K mol of atoms)) | supercell, mesh and strain | 22.92 − 22.80 | 0.12 |
| Cp (J/(K mol of atoms)) | the expansion's bar | 2 × 32.05/102.97 × 0.63, which is Cp − Cv | 0.39 |
| Vibrational entropy (J/(K mol of atoms)) | supercell, mesh and strain | 35.70 − 35.70 | 0.00 |
| Static bulk modulus (GPa) | supercell, mesh and strain | 12.20 − 12.20 | 0.00 |
| Bulk modulus, quasi-harmonic over volume (GPa) | the fit's range | 8.90 − 9.33 | −0.43 |

A value's bar is the root of the sum of the squares of its changes, and at least one in the last place that is printed.

### The polymorph's values

| At 300 K | Value | Error bar | The bar covers |
| --- | --- | --- | --- |
| Volume expansion, first order (10⁻⁶/K) | 103.0 | ±32.1 | supercell, mesh and strain; the two theories |
| Volume expansion, quasi-harmonic over volume (10⁻⁶/K) | 133.5 | ±32.5 | the two theories; the fit's range |
| Grüneisen parameter, αBV/Cv | 0.82 | ±0.25 | supercell, mesh and strain; the two theories |
| Cp (J/(K mol of atoms)) | 22.80 | ±0.41 | supercell, mesh and strain; the expansion's bar |
| Vibrational entropy (J/(K mol of atoms)) | 35.70 | ±0.01 | supercell, mesh and strain |
| Static bulk modulus (GPa) | 12.2 | ±0.1 | supercell, mesh and strain |
| Bulk modulus, quasi-harmonic over volume (GPa) | 9.3 | ±0.4 | the fit's range |
| Cp (J/(g K)) | 0.578 | ±0.010 | supercell, mesh and strain; the expansion's bar |
| Debye temperature of the hot limit, from the mean square frequency (K) | 508 | not calculated | nothing |

The linear expansion of S186 at 300 K, to first order and in 10⁻⁶/K, is:

| Run | Along a | Along b | Along c | Least principal value | Middle | Greatest |
| --- | --- | --- | --- | --- | --- | --- |
| Main | 31.4 | 18.7 | 42.7 | 9.5 | 27.6 | 65.9 |
| Repeated with other settings | 27.6 | 12.9 | 40.2 | 6.3 | 34.9 | 71.7 |

As a test, six supercells were drawn from the harmonic phonons' own distribution of displacements, with zero-point motion. This is the rms force that the harmonic constants miss in them, as a share of the whole, at the first of 100, 300 and 600 K where it passes 40%. A large share need not shift an element's mean frequency much.

| T (K) | All atoms of S186 | B | Al | P | Cl | Co | Cu |
| --- | --- | --- | --- | --- | --- | --- | --- |
| 300 | 36% | 27% | 26% | 26% | 38% | 30% | 57% |
| 600 | 53% | 32% | 32% | 43% | 54% | 45% | 75% |

No bar covers anharmonicity beyond the quasi-harmonic level or the functional's error. For these phonons DFT's structure of S186 was relaxed afresh in the learned potential, which changed it by 3.9% in volume and up to 0.58 Å in an atom's place. The phonons are those of the result, which can differ from the search's structure too. With the force constants interpolated between the supercell's own wave vectors, S186 has imaginary modes down to 0.08i THz, which are left out of any sum that meets them. At q = (−1/13, 1/13, 1/13) in the conventional cell's reciprocal axes, interpolation gives 0.08i THz, and a supercell that holds that wave vector gives 0.18 THz. So that mode is an artefact of the interpolation. The potential has no spins, so magnetic order, its heat capacity and its coupling to the lattice are left out. In S186 53% of the rms force at 600 K isn't harmonic, so its values at that temperature and above are rough. For Cu in S186 57% of the rms force isn't harmonic at 300 K, so that element's motion is rough from there. No separate long-range electric term is added to the phonons, so the splitting of longitudinal from transverse optical modes is missing at Γ and rough near it. Values above room temperature assume that the phase survives.



## Inelastic neutron scattering of polymorph S186

The phonons here are calculated in the learned interatomic potential that was used for the structure search.

A neutron that creates a phonon loses that phonon's energy, so the scattering at each momentum transfer Q maps the spectrum. For one mode of angular frequency ω and eigenvector e, the strength is |Σ b·exp(−Q·U·Q/2)·(Q·e)/√m|²·(n + 1)·ħ/(2ω). Σ runs over the primitive cell's N atoms, b is the natural element's coherent scattering length in pymatgen's table, U the atom's mean square displacement, m its mass and n the mode's occupation. The dynamical matrix is taken at Q with the atoms' positions in its phases, so e already holds the phase factor through which the atoms interfere. S(Q, E) is the sum of the strengths in an energy bin, averaged over the directions of Q, and divided by N and by the bin's width. Modes under 0.1 THz are left out.

### Polymorph S186

The phonons are the learned potential's, from a supercell of 324 atoms. In each of 40 shells of Q, 0.25 1/Å thick, 100 vectors were drawn at random. The table gives S(Q, E) in thousandths of fm² per meV and atom, averaged over ranges of Q in 1/Å. Empty rows are skipped. Below the optical modes the scattering comes from few of the vectors, and is the least sure. Warming fills the low modes, but its thermal factor also weakens every one-phonon line, so the warm spectrum can lie under the cold one at high energies.

| Energy (meV) | 20 K, Q 0 to 2 | 20 K, Q 2 to 4 | 20 K, Q 4 to 6 | 20 K, Q 6 to 8 | 20 K, Q 8 to 10 | 300 K, Q 2 to 10 |
| --- | --- | --- | --- | --- | --- | --- |
| 0.0 to 2.5 | 6.6 | 120.5 | 259.7 | 448.8 | 759.5 | 967.7 |
| 2.5 to 5.0 | 26.9 | 294.7 | 680.5 | 1175.4 | 1631.8 | 1322.9 |
| 5.0 to 7.6 | 24.6 | 278.3 | 623.9 | 1085.2 | 1518.8 | 845.2 |
| 7.6 to 10.1 | 19.8 | 188.9 | 439.0 | 753.6 | 1052.7 | 478.2 |
| 10.1 to 12.6 | 12.8 | 101.1 | 241.2 | 413.0 | 573.1 | 222.0 |
| 12.6 to 15.1 | 8.8 | 67.5 | 160.4 | 278.7 | 385.0 | 125.2 |
| 15.1 to 17.7 | 5.2 | 36.2 | 90.9 | 159.9 | 216.5 | 68.2 |
| 17.7 to 20.2 | 2.6 | 15.9 | 42.6 | 75.9 | 103.1 | 30.6 |
| 20.2 to 22.7 | 7.3 | 43.2 | 109.2 | 190.1 | 265.0 | 62.3 |
| 22.7 to 25.2 | 3.8 | 21.3 | 53.0 | 92.9 | 128.6 | 31.1 |
| 25.2 to 27.7 | 4.5 | 25.7 | 64.2 | 115.1 | 160.6 | 37.2 |
| 27.7 to 30.3 | 4.4 | 22.8 | 64.2 | 112.2 | 156.2 | 36.2 |
| 30.3 to 32.8 | 5.3 | 31.2 | 78.6 | 142.6 | 188.8 | 36.8 |
| 32.8 to 35.3 | 2.6 | 19.2 | 48.6 | 87.4 | 112.0 | 23.6 |
| 35.3 to 37.8 | 1.8 | 9.7 | 25.6 | 43.1 | 61.1 | 11.3 |
| 37.8 to 40.3 | 1.8 | 10.1 | 27.3 | 46.0 | 64.6 | 12.5 |
| 40.3 to 42.9 | 0.7 | 2.6 | 8.1 | 12.7 | 18.1 | 3.5 |
| 42.9 to 45.4 | 1.7 | 7.6 | 18.4 | 35.1 | 48.6 | 10.1 |
| 47.9 to 50.4 | 1.7 | 6.2 | 16.6 | 27.6 | 39.8 | 6.8 |
| 55.5 to 58.0 | 0.7 | 3.0 | 8.2 | 13.4 | 19.3 | 2.8 |
| 58.0 to 60.5 | 0.4 | 1.4 | 4.6 | 7.1 | 9.6 | 1.9 |
| 60.5 to 63.0 | 0.7 | 3.0 | 10.0 | 14.4 | 21.1 | 4.1 |
| 63.0 to 65.6 | 0.7 | 3.1 | 10.7 | 15.4 | 23.4 | 3.9 |
| 65.6 to 68.1 | 0.2 | 1.0 | 3.0 | 4.4 | 6.8 | 1.0 |
| 78.2 to 80.7 | 0.2 | 1.4 | 3.8 | 6.2 | 9.2 | 1.8 |
| 80.7 to 83.2 | 0.8 | 4.4 | 11.9 | 18.4 | 30.3 | 4.6 |
| 83.2 to 85.7 | 0.4 | 2.1 | 5.8 | 9.0 | 15.0 | 2.4 |
| 93.3 to 95.8 | 0.2 | 1.3 | 3.0 | 5.4 | 7.8 | 1.4 |
| 95.8 to 98.3 | 0.2 | 1.3 | 3.1 | 5.3 | 8.1 | 1.4 |

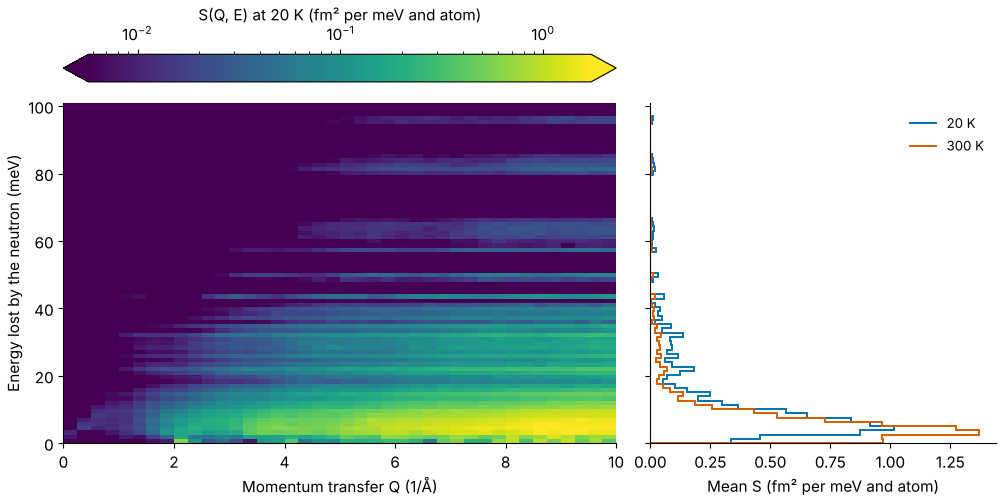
The coherent one-phonon scattering by a powder of S186 at 20 K (left, on a logarithmic scale), and its mean over Q from 2 to 10 1/Å at two temperatures (right). The speckle comes from sampling 100 vectors in each shell of Q.

These are the peaks of the mean spectrum at 20 K. A peak is a bin, 1.26 meV wide, that stands over three combined standard errors above the dip between it and any higher one. The search starts after the first bin that lies wholly above 0.1 THz, and at most the ten highest are listed.

| Energy (meV) | THz | S (fm² per meV and atom) | Standard error of S over ten batches of directions |
| --- | --- | --- | --- |
| 4.4 | 1.07 | 1.0165 | ±0.0096 |
| 14.5 | 3.51 | 0.2471 | ±0.0026 |
| 22.1 | 5.33 | 0.1804 | ±0.0012 |
| 25.8 | 6.25 | 0.1134 | ±0.0015 |
| 28.4 | 6.86 | 0.0914 | ±0.0016 |
| 32.1 | 7.77 | 0.1378 | ±0.0012 |
| 34.7 | 8.38 | 0.0841 | ±0.0010 |
| 37.2 | 8.99 | 0.0495 | ±0.0006 |
| 39.7 | 9.60 | 0.0409 | ±0.0005 |
| 43.5 | 10.52 | 0.0549 | ±0.0008 |

### Limits

As a test, six supercells were drawn from the harmonic phonons' own distribution of displacements, with zero-point motion. This is the rms force that the harmonic constants miss in them, as a share of the whole, at the first of 100, 300 and 600 K where it passes 40%. A large share need not shift an element's mean frequency much.

| T (K) | All atoms of S186 | B | Al | P | Cl | Co | Cu |
| --- | --- | --- | --- | --- | --- | --- | --- |
| 300 | 36% | 27% | 26% | 26% | 38% | 30% | 57% |
| 600 | 53% | 32% | 32% | 43% | 54% | 45% | 75% |

The bars cover the sampling alone. Incoherent scattering, absorption, scattering by several phonons and the modes' widths are left out, as is which Q and E an instrument can reach. For these phonons DFT's structure of S186 was relaxed afresh in the learned potential, which changed it by 3.9% in volume and up to 0.58 Å in an atom's place. The phonons are those of the result, which can differ from the search's structure too. With the force constants interpolated between the supercell's own wave vectors, S186 has imaginary modes down to 0.08i THz, which are left out of any sum that meets them. At q = (−1/13, 1/13, 1/13) in the conventional cell's reciprocal axes, interpolation gives 0.08i THz, and a supercell that holds that wave vector gives 0.18 THz. So that mode is an artefact of the interpolation. In S186 53% of the rms force at 600 K isn't harmonic, so its values at that temperature and above are rough. For Cu in S186 57% of the rms force isn't harmonic at 300 K, so that element's motion is rough from there. No separate long-range electric term is added to the phonons, so the splitting of longitudinal from transverse optical modes is missing at Γ and rough near it. Neutrons are strongly absorbed by natural B, and that absorption is left out. The potential has no spins, and magnetic scattering is left out.

## Powder patterns and thermal motion of polymorph S186

DFT here is VASP in r²SCAN+rVV10.

The phonons here are calculated in the learned interatomic potential that was used for the structure search.

A powder pattern is how a laboratory would recognise the phase. The lines' places follow from the cell by Bragg's law, λ = 2d sin θ, and their strengths from the structure factor F = Σ f·exp(−2π² g·U·g)·exp(2πi g·r), summed over the atoms. Here g is the reciprocal vector of length 1/d, r an atom's place, U its tensor of mean square displacements, and f its scattering strength. For X-rays f starts at the atomic number and falls with sin θ/λ, and for neutrons it's a fixed length, which doesn't grow with the atomic number. Both come from standard tables for neutral, natural atoms. The wavelength is set to λ = 1.5406 Å (copper Kα₁) throughout.

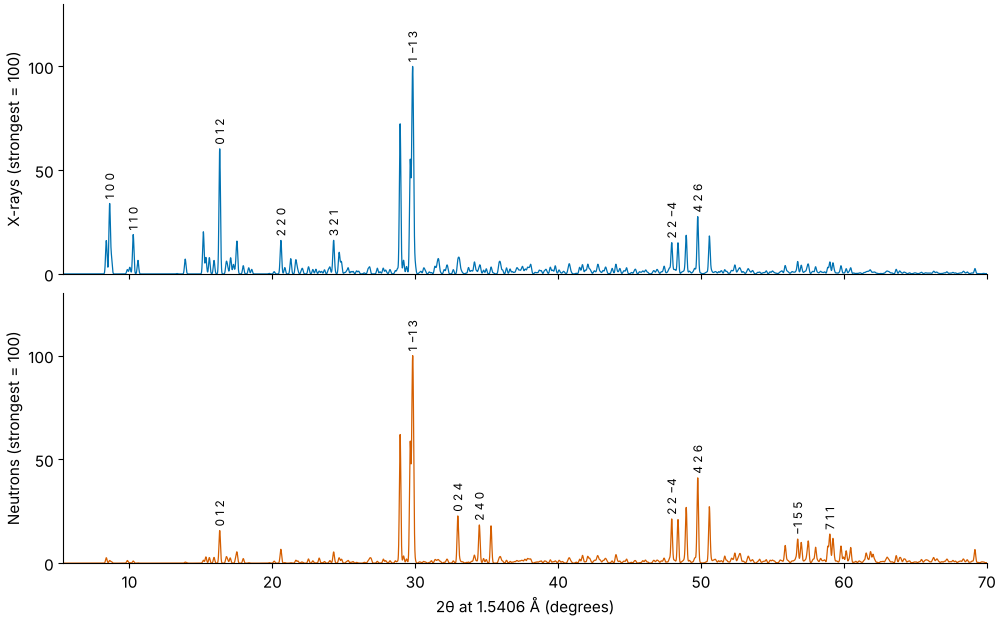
The calculated powder pattern of S186, for X-rays (top) and neutrons (bottom). Lines are given a full width of 0.12°, and some strong peaks are labelled, in the conventional cell of S186, by the reflection that adds the most at their top.

### Polymorph S186

DFT's static cell, in P1, has a = 11.373, b = 11.561 and c = 11.710 Å, with α = 65.3°, β = 69.0° and γ = 66.6°. The thermal strain comes from the learned potential's phonons in twelve strained cells. To first order it is the elastic compliance times Σ E·γ/V, where E is a mode's energy with its zero-point part, γ its Grüneisen tensor and V the volume. At 300 K that gives 1.03%, 0.63% and 1.36% along a, b and c. The cell then has a = 11.491, b = 11.634 and c = 11.869 Å, with α = 65.7°, β = 69.4° and γ = 66.3°, which is 3.3% larger in volume. The fractional coordinates are left as DFT's.

#### Thermal motion

An atom of mass m has U = Σ E·e·e*/(m·ω²), averaged over the mesh's wave vectors and summed over the branches, where E is a mode's energy with its zero-point part and e the atom's part of its eigenvector. These come from the learned potential's harmonic phonons, on a mesh of 6×6×6. A finite mesh misses a little of the longest waves' motion. At 300 K the distinct sites have the following, in Å², with B = 8π²U for the mean.

| Element and Wyckoff letter | x | y | z | Least U | Middle | Greatest | Mean U | B |
| --- | --- | --- | --- | --- | --- | --- | --- | --- |
| B a | 0.0183 | 0.9903 | 0.9954 | 0.0256 | 0.0267 | 0.0281 | 0.0268 | 2.11 |
| B a | 0.5605 | 0.2147 | 0.8615 | 0.0243 | 0.0281 | 0.0299 | 0.0274 | 2.17 |
| Al a | 0.9111 | 0.5507 | 0.2065 | 0.0206 | 0.0261 | 0.0280 | 0.0249 | 1.97 |
| Al a | 0.6636 | 0.6659 | 0.6636 | 0.0210 | 0.0232 | 0.0255 | 0.0232 | 1.83 |
| Al a | 0.4661 | 0.7674 | 0.1014 | 0.0221 | 0.0261 | 0.0296 | 0.0259 | 2.05 |
| P a | 0.7931 | 0.1016 | 0.4253 | 0.0261 | 0.0348 | 0.0496 | 0.0368 | 2.91 |
| P a | 0.3332 | 0.3110 | 0.2783 | 0.0231 | 0.0300 | 0.0418 | 0.0317 | 2.50 |
| Cl a | 0.1903 | 0.5235 | 0.8441 | 0.0256 | 0.0313 | 0.0451 | 0.0340 | 2.68 |
| Cl a | 0.1377 | 0.8343 | 0.9585 | 0.0256 | 0.0314 | 0.0480 | 0.0350 | 2.76 |
| Cl a | 0.4760 | 0.6454 | 0.7888 | 0.0251 | 0.0276 | 0.0410 | 0.0312 | 2.47 |
| Cl a | 0.3392 | 0.4719 | 0.1008 | 0.0301 | 0.0440 | 0.0482 | 0.0408 | 3.22 |
| Cl a | 0.8665 | 0.9646 | 0.1089 | 0.0264 | 0.0438 | 0.0517 | 0.0406 | 3.21 |
| Cl a | 0.0387 | 0.3633 | 0.1810 | 0.0242 | 0.0309 | 0.0464 | 0.0338 | 2.67 |
| Cl a | 0.3983 | 0.1952 | 0.9784 | 0.0214 | 0.0313 | 0.0443 | 0.0323 | 2.55 |
| Cl a | 0.2139 | 0.0337 | 0.3315 | 0.0280 | 0.0322 | 0.0611 | 0.0404 | 3.19 |
| Cl a | 0.9994 | 0.6223 | 0.2888 | 0.0211 | 0.0340 | 0.0629 | 0.0393 | 3.11 |
| Cl a | 0.9126 | 0.9275 | 0.4182 | 0.0460 | 0.0523 | 0.0698 | 0.0560 | 4.42 |
| Cl a | 0.2842 | 0.7365 | 0.2353 | 0.0278 | 0.0305 | 0.0541 | 0.0375 | 2.96 |
| Cl a | 0.0733 | 0.5748 | 0.5746 | 0.0274 | 0.0370 | 0.0536 | 0.0393 | 3.11 |
| Cl a | 0.8590 | 0.1745 | 0.5038 | 0.0291 | 0.0511 | 0.0627 | 0.0476 | 3.76 |
| Cl a | 0.7858 | 0.4767 | 0.6458 | 0.0219 | 0.0333 | 0.0443 | 0.0332 | 2.62 |
| Cl a | 0.0366 | 0.2965 | 0.5221 | 0.0249 | 0.0294 | 0.0456 | 0.0333 | 2.63 |
| Cl a | 0.0976 | 0.0579 | 0.0608 | 0.0250 | 0.0343 | 0.0403 | 0.0332 | 2.62 |
| Cl a | 0.7477 | 0.7500 | 0.7391 | 0.0212 | 0.0333 | 0.0378 | 0.0307 | 2.43 |
| Cl a | 0.6750 | 0.0603 | 0.8402 | 0.0276 | 0.0453 | 0.0619 | 0.0449 | 3.55 |
| Cl a | 0.0579 | 0.8881 | 0.6717 | 0.0288 | 0.0441 | 0.0501 | 0.0410 | 3.24 |
| Cl a | 0.8772 | 0.6920 | 0.0217 | 0.0241 | 0.0278 | 0.0415 | 0.0311 | 2.46 |
| Cl a | 0.6240 | 0.2896 | 0.9346 | 0.0222 | 0.0300 | 0.0590 | 0.0371 | 2.93 |
| Cl a | 0.5956 | 0.5755 | 0.0848 | 0.0250 | 0.0328 | 0.0450 | 0.0343 | 2.71 |
| Cl a | 0.9204 | 0.3958 | 0.9205 | 0.0242 | 0.0282 | 0.0337 | 0.0287 | 2.27 |
| Cl a | 0.7840 | 0.2210 | 0.2496 | 0.0355 | 0.0442 | 0.1049 | 0.0616 | 4.86 |
| Cl a | 0.5482 | 0.8558 | 0.1726 | 0.0239 | 0.0308 | 0.0450 | 0.0333 | 2.63 |
| Cl a | 0.5073 | 0.1716 | 0.2446 | 0.0307 | 0.0379 | 0.0713 | 0.0466 | 3.68 |
| Cl a | 0.9875 | 0.1086 | 0.8323 | 0.0239 | 0.0291 | 0.0374 | 0.0301 | 2.38 |
| Cl a | 0.6607 | 0.7944 | 0.4659 | 0.0243 | 0.0269 | 0.0412 | 0.0308 | 2.43 |
| Cl a | 0.3696 | 0.3863 | 0.3871 | 0.0280 | 0.0557 | 0.0886 | 0.0574 | 4.53 |
| Cl a | 0.3750 | 0.6894 | 0.5100 | 0.0241 | 0.0287 | 0.0323 | 0.0284 | 2.24 |
| Cl a | 0.7307 | 0.5157 | 0.3431 | 0.0266 | 0.0321 | 0.0392 | 0.0326 | 2.58 |
| Cl a | 0.5298 | 0.3371 | 0.6989 | 0.0278 | 0.0338 | 0.0410 | 0.0342 | 2.70 |
| Cl a | 0.3621 | 0.9705 | 0.6018 | 0.0256 | 0.0308 | 0.0743 | 0.0436 | 3.44 |
| Cl a | 0.2573 | 0.2379 | 0.7238 | 0.0267 | 0.0289 | 0.0386 | 0.0314 | 2.48 |
| Cl a | 0.6180 | 0.0857 | 0.5252 | 0.0315 | 0.0540 | 0.0676 | 0.0510 | 4.03 |
| Cl a | 0.4363 | 0.8937 | 0.9124 | 0.0251 | 0.0279 | 0.0459 | 0.0330 | 2.60 |
| Co a | 0.2537 | 0.8990 | 0.5280 | 0.0251 | 0.0298 | 0.0412 | 0.0320 | 2.53 |
| Co a | 0.1117 | 0.4233 | 0.7671 | 0.0271 | 0.0290 | 0.0322 | 0.0294 | 2.32 |
| Cu a | 0.2907 | 0.1004 | 0.9232 | 0.0368 | 0.0371 | 0.0532 | 0.0424 | 3.35 |
| Cu a | 0.1694 | 0.2345 | 0.3498 | 0.0253 | 0.0344 | 0.0506 | 0.0368 | 2.90 |
| Cu a | 0.1898 | 0.6652 | 0.1386 | 0.0384 | 0.0423 | 0.0583 | 0.0463 | 3.66 |
| Cu a | 0.8320 | 0.3078 | 0.8388 | 0.0295 | 0.0395 | 0.0495 | 0.0395 | 3.12 |
| Cu a | 0.0851 | 0.6951 | 0.6674 | 0.0315 | 0.0512 | 0.0703 | 0.0510 | 4.03 |
| Cu a | 0.7960 | 0.6007 | 0.9354 | 0.0356 | 0.0439 | 0.0578 | 0.0458 | 3.61 |
| Cu a | 0.5728 | 0.7098 | 0.3760 | 0.0364 | 0.0432 | 0.0534 | 0.0443 | 3.50 |
| Cu a | 0.3911 | 0.5398 | 0.7160 | 0.0358 | 0.0453 | 0.0547 | 0.0453 | 3.57 |
| Cu a | 0.2014 | 0.1495 | 0.6006 | 0.0270 | 0.0559 | 0.0706 | 0.0512 | 4.04 |

| T (K) | Mean U of B | Mean U of Al | Mean U of P | Mean U of Cl | Mean U of Co | Mean U of Cu |
| --- | --- | --- | --- | --- | --- | --- |
| 0 | 0.0043 | 0.0034 | 0.0035 | 0.0046 | 0.0032 | 0.0044 |
| 100 | 0.0107 | 0.0092 | 0.0122 | 0.0136 | 0.0108 | 0.0154 |
| 200 | 0.0188 | 0.0168 | 0.0231 | 0.0257 | 0.0207 | 0.0300 |
| 300 | 0.0271 | 0.0247 | 0.0343 | 0.0380 | 0.0307 | 0.0447 |
| 400 | 0.0356 | 0.0327 | 0.0454 | 0.0505 | 0.0408 | 0.0595 |
| 600 | 0.0527 | 0.0487 | 0.0679 | 0.0755 | 0.0611 | 0.0891 |
| 900 | 0.0785 | 0.0728 | 0.1017 | 0.1131 | 0.0916 | 0.1336 |

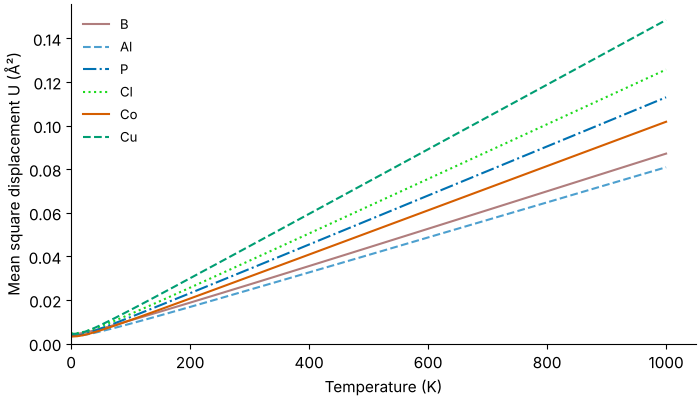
The harmonic mean square displacement along one direction in S186, averaged over directions and over each element's atoms. What remains at 0 K is zero-point motion.

#### The strongest X-ray line, worked through

For 3 1 −1, d = 3.0825 Å, so 2θ = 28.94° and sin θ/λ = 0.1622 per Å. Each element's sum is over its atoms in the calculated cell of 54, and holds their phases and thermal factors.

| Element | f (electrons) | Sum, real part | Imaginary part |
| --- | --- | --- | --- |
| B | 3.15 | 1.826 | 0.496 |
| Al | 9.81 | 2.653 | 0.772 |
| P | 11.28 | 1.805 | 0.510 |
| Cl | 13.19 | −8.751 | 26.391 |
| Co | 22.44 | 1.560 | 0.628 |
| Cu | 24.92 | 4.733 | 3.368 |

Adding f times each sum gives |F| = 469.6 electrons. The line's strength is |F|² times the number of equivalent reflections, 2, times the Lorentz and polarisation factor (1 + cos²2θ)/(sin²θ·cos θ) = 29.2. Neutrons have the same form without the factor 1 + cos²2θ.

#### Lines

From 2θ = 3.1° to 70°, 310 distinct reflections reach 1% of the strongest for X-rays or for neutrons. These are the 150 strongest. Reflections that overlap are listed apart.

| h k l | d (Å) | 2θ (°) | Equivalents | X-ray F (electrons) | X-ray strength (strongest = 100) | Neutron F (fm) | Neutron strength (strongest = 100) |
| --- | --- | --- | --- | --- | --- | --- | --- |
| 0 0 1 | 10.5436 | 8.38 | 2 | 62.9 | 22.8 | 17.7 | 3.9 |
| 1 0 0 | 10.2571 | 8.61 | 2 | 93.3 | 47.5 | 12.6 | 1.9 |
| 0 1 0 | 10.1122 | 8.74 | 2 | 44.9 | 10.7 | 9.4 | 1.0 |
| 1 1 1 | 8.9694 | 9.85 | 2 | 26.7 | 3.0 | 14.5 | 1.9 |
| 0 1 1 | 8.8167 | 10.02 | 2 | 33.6 | 4.5 | 6.4 | 0.4 |
| 1 1 0 | 8.6120 | 10.26 | 2 | 83.7 | 26.9 | 13.5 | 1.5 |
| 1 0 1 | 8.3442 | 10.59 | 2 | 50.7 | 9.3 | 5.1 | 0.2 |
| 0 1 −1 | 6.3648 | 13.90 | 2 | 69.8 | 10.1 | 12.5 | 0.7 |
| 1 1 2 | 5.8353 | 15.17 | 2 | 128.8 | 28.8 | 23.2 | 2.1 |
| 1 2 1 | 5.7681 | 15.35 | 2 | 81.4 | 11.2 | 34.4 | 4.5 |
| 2 1 1 | 5.6791 | 15.59 | 2 | 82.3 | 11.1 | 33.1 | 4.0 |
| −1 1 1 | 5.5634 | 15.92 | 2 | 75.6 | 9.0 | 33.8 | 4.0 |
| 0 1 2 | 5.4280 | 16.32 | 2 | 239.1 | 85.5 | 83.8 | 23.7 |
| 1 −1 1 | 5.2812 | 16.77 | 2 | 67.8 | 6.5 | 34.8 | 3.9 |
| 0 2 1 | 5.2492 | 16.88 | 2 | 46.7 | 3.0 | 19.0 | 1.1 |
| 1 2 0 | 5.1974 | 17.05 | 2 | 45.7 | 2.9 | 33.8 | 3.5 |
| 1 0 2 | 5.1840 | 17.09 | 2 | 81.0 | 8.9 | 11.2 | 0.4 |
| 2 0 0 | 5.1285 | 17.28 | 2 | 69.8 | 6.5 | 1.4 | 0.0 |
| 2 0 1 | 5.0807 | 17.44 | 2 | 61.1 | 4.9 | 33.3 | 3.3 |
| 0 2 0 | 5.0561 | 17.53 | 2 | 127.9 | 21.1 | 49.8 | 7.3 |
| 1 2 2 | 4.9336 | 17.97 | 2 | 67.7 | 5.6 | 34.4 | 3.3 |
| 2 2 1 | 4.8319 | 18.35 | 2 | 59.8 | 4.2 | 11.5 | 0.4 |
| 2 1 2 | 4.7779 | 18.56 | 2 | 52.0 | 3.1 | 1.4 | 0.0 |
| 1 0 −2 | 4.3128 | 20.58 | 2 | 94.0 | 8.2 | 48.4 | 5.0 |
| 2 2 0 | 4.3060 | 20.61 | 2 | 130.5 | 15.7 | 51.2 | 5.6 |
| 2 0 −1 | 4.2527 | 20.87 | 2 | 69.5 | 4.4 | 13.6 | 0.4 |
| 2 0 2 | 4.1721 | 21.28 | 2 | 72.4 | 4.5 | 9.2 | 0.2 |
| −1 1 2 | 4.1695 | 21.29 | 2 | 81.6 | 5.8 | 4.3 | 0.0 |
| 2 1 −1 | 4.1038 | 21.64 | 2 | 64.2 | 3.4 | 23.7 | 1.1 |
| 2 −1 0 | 4.1030 | 21.64 | 2 | 83.4 | 5.8 | 22.7 | 1.0 |
| 0 2 −1 | 4.0847 | 21.74 | 2 | 60.9 | 3.1 | 10.9 | 0.2 |
| 1 2 −1 | 4.0169 | 22.11 | 2 | 62.9 | 3.2 | 17.1 | 0.5 |
| 1 1 3 | 3.9437 | 22.53 | 2 | 76.2 | 4.5 | 41.0 | 3.0 |
| 2 −1 1 | 3.8916 | 22.83 | 2 | 63.8 | 3.0 | 31.1 | 1.7 |
| 1 3 1 | 3.8564 | 23.04 | 2 | 66.3 | 3.2 | 12.3 | 0.3 |
| 3 1 1 | 3.8182 | 23.28 | 2 | 52.3 | 2.0 | 46.8 | 3.7 |
| −2 1 1 | 3.7592 | 23.65 | 2 | 63.6 | 2.8 | 27.0 | 1.2 |
| 1 3 2 | 3.7175 | 23.92 | 2 | 62.1 | 2.6 | 10.0 | 0.2 |
| 0 1 3 | 3.7010 | 24.03 | 2 | 82.0 | 4.5 | 34.2 | 1.9 |
| 2 3 1 | 3.6708 | 24.23 | 2 | 68.4 | 3.1 | 18.9 | 0.6 |
| 2 2 3 | 3.6612 | 24.29 | 2 | 94.6 | 5.9 | 26.4 | 1.1 |
| 3 2 1 | 3.6609 | 24.29 | 2 | 146.3 | 14.0 | 62.7 | 6.1 |
| 1 −2 1 | 3.6060 | 24.67 | 2 | 144.3 | 13.2 | 49.0 | 3.6 |
| 3 2 2 | 3.5952 | 24.74 | 2 | 62.1 | 2.4 | 11.7 | 0.2 |
| 3 1 0 | 3.5824 | 24.83 | 2 | 109.6 | 7.5 | 31.4 | 1.5 |
| −1 2 2 | 3.5171 | 25.30 | 2 | 77.9 | 3.7 | 29.7 | 1.3 |
| 3 2 0 | 3.3360 | 26.70 | 2 | 76.8 | 3.2 | 33.7 | 1.5 |
| 2 0 −2 | 3.3231 | 26.81 | 2 | 77.6 | 3.2 | 41.0 | 2.2 |
| 2 3 0 | 3.3108 | 26.91 | 2 | 2.3 | 0.0 | 49.2 | 3.1 |
| 2 0 3 | 3.2590 | 27.34 | 2 | 86.2 | 3.8 | 23.2 | 0.7 |
| 3 3 2 | 3.2102 | 27.77 | 2 | 82.4 | 3.4 | 49.1 | 2.9 |
| 3 2 3 | 3.1926 | 27.92 | 2 | 72.0 | 2.5 | 38.2 | 1.7 |
| 1 0 −3 | 3.1177 | 28.61 | 2 | 69.7 | 2.3 | 38.6 | 1.7 |
| 3 1 3 | 3.1023 | 28.75 | 2 | 87.5 | 3.5 | 33.0 | 1.2 |
| 1 2 −2 | 3.0872 | 28.90 | 2 | 77.7 | 2.7 | 32.2 | 1.2 |
| 3 1 −1 | 3.0825 | 28.94 | 2 | 469.6 | 100.0 | 288.6 | 92.5 |
| −2 2 1 | 3.0745 | 29.02 | 2 | 72.8 | 2.4 | 15.4 | 0.3 |
| 3 0 −1 | 3.0577 | 29.18 | 2 | 145.0 | 9.4 | 69.1 | 5.2 |
| 0 1 −3 | 3.0363 | 29.39 | 2 | 107.5 | 5.1 | 52.8 | 3.0 |
| −1 3 1 | 3.0107 | 29.65 | 2 | 420.7 | 76.2 | 284.8 | 86.1 |
| 1 −1 3 | 2.9966 | 29.79 | 2 | 478.9 | 97.7 | 308.4 | 100.0 |
| 3 3 3 | 2.9898 | 29.86 | 2 | 433.5 | 79.7 | 291.7 | 89.1 |
| 3 −1 0 | 2.9784 | 29.98 | 2 | 74.2 | 2.3 | 37.2 | 1.4 |
| 2 −2 1 | 2.9764 | 30.00 | 2 | 107.1 | 4.8 | 27.1 | 0.8 |
| 1 4 2 | 2.8491 | 31.37 | 2 | 82.3 | 2.6 | 28.1 | 0.8 |
| 1 1 −3 | 2.8331 | 31.55 | 2 | 126.3 | 6.0 | 42.6 | 1.7 |
| 2 4 1 | 2.8267 | 31.63 | 2 | 109.8 | 4.5 | 30.5 | 0.9 |
| 4 2 1 | 2.8238 | 31.66 | 2 | 94.5 | 3.3 | 29.5 | 0.8 |
| −3 1 1 | 2.7926 | 32.02 | 2 | 89.0 | 2.9 | 26.4 | 0.6 |
| 4 1 2 | 2.7766 | 32.21 | 2 | 90.2 | 2.9 | 43.5 | 1.7 |
| 2 −1 3 | 2.7393 | 32.66 | 2 | 87.8 | 2.7 | 40.6 | 1.5 |
| 3 −1 2 | 2.7146 | 32.97 | 2 | 85.7 | 2.5 | 21.8 | 0.4 |
| 0 2 4 | 2.7140 | 32.98 | 2 | 114.8 | 4.5 | 194.5 | 32.9 |
| 3 4 2 | 2.7089 | 33.04 | 2 | 118.2 | 4.8 | 45.2 | 1.8 |
| 1 3 4 | 2.7060 | 33.08 | 2 | 81.5 | 2.3 | 30.4 | 0.8 |
| 3 2 4 | 2.7033 | 33.11 | 2 | 110.5 | 4.1 | 34.5 | 1.0 |
| 0 4 1 | 2.6554 | 33.73 | 2 | 115.1 | 4.3 | 31.0 | 0.8 |
| 3 4 3 | 2.6244 | 34.14 | 2 | 77.5 | 1.9 | 55.5 | 2.5 |
| 3 4 1 | 2.6231 | 34.15 | 2 | 118.6 | 4.5 | 49.0 | 2.0 |
| 3 0 −2 | 2.6139 | 34.28 | 2 | 81.3 | 2.1 | 44.1 | 1.6 |
| 2 4 0 | 2.5987 | 34.49 | 2 | 100.6 | 3.1 | 181.9 | 26.5 |
| 3 1 4 | 2.5946 | 34.54 | 2 | 92.9 | 2.7 | 33.7 | 0.9 |
| 3 1 −2 | 2.5772 | 34.78 | 2 | 91.6 | 2.6 | 65.0 | 3.3 |
| 4 0 2 | 2.5404 | 35.30 | 2 | 121.2 | 4.3 | 187.2 | 26.9 |
| 1 3 −2 | 2.5013 | 35.87 | 2 | 116.6 | 3.9 | 45.6 | 1.5 |
| −2 3 1 | 2.4970 | 35.94 | 2 | 106.7 | 3.2 | 42.1 | 1.3 |
| 2 −3 0 | 2.4935 | 35.99 | 2 | 97.2 | 2.7 | 48.2 | 1.7 |
| −1 1 4 | 2.4851 | 36.11 | 2 | 93.2 | 2.4 | 42.9 | 1.4 |
| 2 4 4 | 2.4668 | 36.39 | 2 | 101.3 | 2.8 | 45.0 | 1.5 |
| 0 4 3 | 2.4507 | 36.64 | 2 | 109.4 | 3.3 | 41.9 | 1.3 |
| 4 4 2 | 2.4160 | 37.19 | 2 | 99.7 | 2.6 | 36.1 | 0.9 |
| 3 4 0 | 2.4084 | 37.31 | 2 | 89.6 | 2.1 | 43.3 | 1.3 |
| −1 2 4 | 2.4013 | 37.42 | 2 | 93.6 | 2.3 | 47.4 | 1.5 |
| 3 −1 3 | 2.3961 | 37.50 | 2 | 96.1 | 2.4 | 32.8 | 0.7 |
| 3 2 −2 | 2.3952 | 37.52 | 2 | 93.7 | 2.3 | 34.2 | 0.8 |
| 4 4 3 | 2.3829 | 37.72 | 2 | 95.2 | 2.3 | 38.2 | 1.0 |
| 4 3 4 | 2.3751 | 37.85 | 2 | 108.0 | 3.0 | 60.5 | 2.5 |
| 2 2 5 | 2.3680 | 37.97 | 2 | 95.4 | 2.3 | 52.8 | 1.9 |
| 2 3 −2 | 2.3621 | 38.07 | 2 | 91.3 | 2.1 | 33.4 | 0.7 |
| 2 −3 1 | 2.3617 | 38.07 | 2 | 107.1 | 2.9 | 49.7 | 1.6 |
| 1 −4 0 | 2.2991 | 39.15 | 2 | 95.5 | 2.1 | 32.5 | 0.7 |
| 2 5 3 | 2.2824 | 39.45 | 2 | 129.8 | 3.9 | 58.5 | 2.1 |
| 5 3 3 | 2.2123 | 40.75 | 2 | 107.2 | 2.5 | 40.8 | 1.0 |
| −1 4 3 | 2.1738 | 41.51 | 2 | 140.5 | 4.1 | 68.7 | 2.7 |
| 1 0 5 | 2.1632 | 41.72 | 2 | 118.2 | 2.9 | 57.9 | 1.9 |
| 2 5 4 | 2.1462 | 42.07 | 2 | 153.0 | 4.7 | 77.3 | 3.3 |
| 5 1 0 | 2.1398 | 42.20 | 2 | 102.7 | 2.1 | 72.9 | 3.0 |
| 0 5 1 | 2.1132 | 42.76 | 2 | 101.0 | 2.0 | 72.8 | 2.9 |
| 4 2 5 | 2.0951 | 43.14 | 2 | 109.1 | 2.3 | 58.6 | 1.8 |
| −3 3 1 | 2.0877 | 43.31 | 2 | 127.6 | 3.1 | 59.7 | 1.9 |
| 4 −1 3 | 2.0668 | 43.76 | 2 | 110.9 | 2.3 | 44.4 | 1.0 |
| 2 1 −4 | 2.0547 | 44.04 | 2 | 171.1 | 5.3 | 95.4 | 4.7 |
| 0 4 −2 | 2.0424 | 44.32 | 2 | 113.5 | 2.3 | 45.6 | 1.1 |
| 3 −3 2 | 1.9161 | 47.41 | 2 | 133.3 | 2.7 | 71.6 | 2.3 |
| 1 3 6 | 1.9148 | 47.44 | 2 | 121.9 | 2.3 | 49.5 | 1.1 |
| 6 3 2 | 1.9013 | 47.80 | 2 | 143.3 | 3.1 | 82.1 | 3.0 |
| 2 2 −4 | 1.8958 | 47.95 | 2 | 373.5 | 20.8 | 266.8 | 31.7 |
| −4 2 2 | 1.8796 | 48.39 | 2 | 360.7 | 19.0 | 262.9 | 30.3 |
| 2 6 4 | 1.8588 | 48.96 | 2 | 420.8 | 25.2 | 299.4 | 38.5 |
| 4 2 6 | 1.8307 | 49.77 | 2 | 391.4 | 21.0 | 283.6 | 33.6 |
| 6 4 2 | 1.8304 | 49.77 | 2 | 333.8 | 15.3 | 244.3 | 25.0 |
| 1 4 −3 | 1.8046 | 50.54 | 2 | 87.6 | 1.0 | 74.7 | 2.3 |
| 2 −4 2 | 1.8030 | 50.58 | 2 | 427.8 | 24.2 | 305.0 | 37.9 |
| 6 4 1 | 1.7679 | 51.66 | 2 | 134.7 | 2.3 | 101.8 | 4.1 |
| 5 6 3 | 1.7457 | 52.37 | 2 | 154.8 | 2.9 | 97.8 | 3.7 |
| −4 2 3 | 1.7335 | 52.76 | 2 | 124.1 | 1.8 | 97.5 | 3.6 |
| −3 1 5 | 1.6437 | 55.89 | 2 | 202.4 | 4.3 | 181.4 | 11.4 |
| 2 2 −5 | 1.6237 | 56.64 | 2 | 108.6 | 1.2 | 78.4 | 2.1 |
| −1 5 5 | 1.6205 | 56.76 | 2 | 278.9 | 7.9 | 221.5 | 16.6 |
| 7 4 3 | 1.6160 | 56.94 | 2 | 81.5 | 0.7 | 80.3 | 2.2 |
| 1 1 7 | 1.6139 | 57.02 | 2 | 233.4 | 5.5 | 201.9 | 13.7 |
| 7 3 4 | 1.6032 | 57.43 | 2 | 125.0 | 1.5 | 92.5 | 2.8 |
| 3 5 7 | 1.6012 | 57.51 | 2 | 219.2 | 4.7 | 202.6 | 13.6 |
| 5 5 −1 | 1.5885 | 58.02 | 2 | 214.7 | 4.5 | 181.4 | 10.7 |
| 1 5 −3 | 1.5675 | 58.87 | 2 | 214.0 | 4.3 | 190.3 | 11.6 |
| 5 7 3 | 1.5645 | 58.99 | 2 | 167.7 | 2.6 | 163.9 | 8.6 |
| 7 1 1 | 1.5636 | 59.03 | 2 | 243.1 | 5.5 | 194.5 | 12.0 |
| 1 7 1 | 1.5588 | 59.23 | 2 | 260.4 | 6.3 | 222.3 | 15.6 |
| 5 −3 1 | 1.5454 | 59.79 | 2 | 241.9 | 5.3 | 196.7 | 12.1 |
| 6 2 −2 | 1.5413 | 59.97 | 2 | 53.0 | 0.3 | 109.0 | 3.7 |
| 7 3 5 | 1.5369 | 60.16 | 2 | 178.9 | 2.9 | 162.6 | 8.2 |
| 5 −1 5 | 1.5296 | 60.48 | 2 | 210.7 | 3.9 | 188.3 | 10.9 |
| −2 6 2 | 1.5053 | 61.56 | 2 | 63.9 | 0.3 | 132.7 | 5.3 |
| 2 1 −6 | 1.4988 | 61.85 | 2 | 110.7 | 1.0 | 84.3 | 2.1 |
| 2 −2 6 | 1.4983 | 61.88 | 2 | 37.0 | 0.1 | 126.6 | 4.8 |
| 6 6 6 | 1.4949 | 62.03 | 2 | 87.8 | 0.6 | 137.3 | 5.6 |
| −4 3 4 | 1.4925 | 62.14 | 2 | 107.8 | 1.0 | 85.6 | 2.2 |
| 2 7 6 | 1.4713 | 63.14 | 2 | 128.4 | 1.3 | 87.2 | 2.2 |
| 4 7 0 | 1.4605 | 63.66 | 2 | 162.7 | 2.1 | 109.5 | 3.4 |
| 0 4 8 | 1.3570 | 69.17 | 2 | 230.9 | 3.5 | 192.7 | 9.4 |

### Limits

As a test, six supercells were drawn from the harmonic phonons' own distribution of displacements, with zero-point motion. This is the rms force that the harmonic constants miss in them, as a share of the whole, at the first of 100, 300 and 600 K where it passes 40%. A large share need not shift an element's mean frequency much.

| T (K) | All atoms of S186 | B | Al | P | Cl | Co | Cu |
| --- | --- | --- | --- | --- | --- | --- | --- |
| 300 | 36% | 27% | 26% | 26% | 38% | 30% | 57% |
| 600 | 53% | 32% | 32% | 43% | 54% | 45% | 75% |

Texture, absorption, anomalous scattering and diffuse scattering are left out. The peaks' angles have no error bar, since the learned potential's relaxed structure is too far from DFT's for their lines to be compared. The neutron pattern is the nuclei's alone, with no magnetic lines. Neutrons are strongly absorbed by natural B, and that absorption is left out. For these phonons DFT's structure of S186 was relaxed afresh in the learned potential, which changed it by 3.9% in volume and up to 0.58 Å in an atom's place. Only the thermal motion and expansion come from the result, which can differ from the search's structure too. With the force constants interpolated between the supercell's own wave vectors, S186 has imaginary modes down to 0.08i THz, which are left out of any sum that meets them. At q = (−1/13, 1/13, 1/13) in the conventional cell's reciprocal axes, interpolation gives 0.08i THz, and a supercell that holds that wave vector gives 0.18 THz. So that mode is an artefact of the interpolation. In S186 53% of the rms force at 600 K isn't harmonic, so its values at that temperature and above are rough. For Cu in S186 57% of the rms force isn't harmonic at 300 K, so that element's motion is rough from there. No separate long-range electric term is added to the phonons, so the splitting of longitudinal from transverse optical modes is missing at Γ and rough near it. Fluorescence from Co would raise the background at this wavelength (copper Kα₁).

The expansion behind the warm cell proved to hang on the size of the strains used to find it, so that cell and its lines' angles are rough.

## Local structure and the atoms' vibrations of polymorph S186

The phonons here are calculated in the learned interatomic potential that was used for the structure search.

Total scattering and X-ray absorption fine structure see distances between atoms, blurred by vibration. Neighbours tend to move together, so the blur is less than their separate motions would give. For two atoms joined by the unit vector d, the mean square relative displacement is σ² = d·U₁·d + d·U₂·d − 2⟨(d·u₁)(d·u₂)⟩, where U is an atom's own mean square displacement and the last term is summed over all the phonons with their phases.

### Polymorph S186

The phonons are the learned potential's, from a supercell of 324 atoms and a mesh of 6×6×6 wave vectors. Distances are those of its static structure, with no thermal expansion.

#### Near contacts

Each row is a set of contacts that symmetry makes equal, in the first shell of its two elements. Two elements are listed if their shortest distance is within 1.25 times the larger of their nearest-neighbour distances. A shell ends at the widest gap in their distances that begins within 1.35 times the shortest. σ² is in Å². The last column is the share of the two atoms' separate motion at 300 K that their moving together removes.

| Pair | Length (Å) | In the primitive cell | σ² at 20 K | σ² at 100 K | σ² at 200 K | σ² at 300 K | σ² at 450 K | σ² at 600 K | Correlation |
| --- | --- | --- | --- | --- | --- | --- | --- | --- | --- |
| B–Cl | 1.805 | 1 | 0.0027 | 0.0027 | 0.0028 | 0.0030 | 0.0034 | 0.0040 | 95% |
| B–Cl | 1.812 | 1 | 0.0028 | 0.0028 | 0.0029 | 0.0030 | 0.0035 | 0.0041 | 94% |
| B–Cl | 1.862 | 1 | 0.0031 | 0.0032 | 0.0033 | 0.0036 | 0.0044 | 0.0053 | 93% |
| B–Cl | 1.874 | 1 | 0.0033 | 0.0033 | 0.0034 | 0.0038 | 0.0046 | 0.0055 | 93% |
| B–Cl | 1.875 | 1 | 0.0033 | 0.0033 | 0.0035 | 0.0038 | 0.0047 | 0.0056 | 93% |
| B–Cl | 1.877 | 1 | 0.0033 | 0.0033 | 0.0035 | 0.0039 | 0.0047 | 0.0057 | 92% |
| B–Cl | 1.878 | 1 | 0.0033 | 0.0033 | 0.0035 | 0.0039 | 0.0047 | 0.0057 | 93% |
| B–Cl | 1.879 | 1 | 0.0033 | 0.0033 | 0.0035 | 0.0038 | 0.0046 | 0.0056 | 93% |
| Al–Cl | 2.121 | 1 | 0.0022 | 0.0022 | 0.0024 | 0.0028 | 0.0035 | 0.0043 | 94% |
| Al–Cl | 2.131 | 1 | 0.0023 | 0.0023 | 0.0025 | 0.0028 | 0.0036 | 0.0045 | 95% |
| Al–Cl | 2.136 | 1 | 0.0023 | 0.0023 | 0.0025 | 0.0029 | 0.0038 | 0.0047 | 94% |
| Al–Cl | 2.136 | 1 | 0.0023 | 0.0023 | 0.0025 | 0.0029 | 0.0038 | 0.0047 | 94% |
| Al–Cl | 2.139 | 1 | 0.0023 | 0.0023 | 0.0025 | 0.0029 | 0.0037 | 0.0046 | 94% |
| Al–Cl | 2.141 | 1 | 0.0023 | 0.0023 | 0.0025 | 0.0029 | 0.0038 | 0.0047 | 94% |
| Al–Cl | 2.152 | 1 | 0.0024 | 0.0024 | 0.0026 | 0.0031 | 0.0040 | 0.0050 | 94% |
| Al–Cl | 2.156 | 1 | 0.0024 | 0.0024 | 0.0027 | 0.0031 | 0.0040 | 0.0050 | 94% |
| Al–Cl | 2.156 | 1 | 0.0024 | 0.0024 | 0.0026 | 0.0031 | 0.0039 | 0.0049 | 93% |
| Al–Cl | 2.159 | 1 | 0.0024 | 0.0024 | 0.0027 | 0.0031 | 0.0041 | 0.0051 | 94% |
| Al–Cl | 2.160 | 1 | 0.0024 | 0.0024 | 0.0027 | 0.0031 | 0.0040 | 0.0050 | 94% |
| Al–Cl | 2.162 | 1 | 0.0024 | 0.0025 | 0.0027 | 0.0032 | 0.0041 | 0.0052 | 93% |
| P–Cl | 1.923 | 1 | 0.0016 | 0.0016 | 0.0016 | 0.0017 | 0.0021 | 0.0025 | 97% |
| P–Cl | 1.937 | 1 | 0.0016 | 0.0016 | 0.0017 | 0.0018 | 0.0022 | 0.0026 | 98% |
| P–Cl | 1.937 | 1 | 0.0016 | 0.0016 | 0.0017 | 0.0018 | 0.0021 | 0.0026 | 97% |
| P–Cl | 1.940 | 1 | 0.0016 | 0.0016 | 0.0017 | 0.0018 | 0.0022 | 0.0026 | 97% |
| P–Cl | 2.021 | 1 | 0.0020 | 0.0020 | 0.0021 | 0.0024 | 0.0030 | 0.0037 | 97% |
| P–Cl | 2.026 | 1 | 0.0020 | 0.0020 | 0.0021 | 0.0024 | 0.0030 | 0.0037 | 96% |
| P–Cl | 2.033 | 1 | 0.0020 | 0.0021 | 0.0022 | 0.0026 | 0.0033 | 0.0041 | 96% |
| Cu–P | 2.164 | 1 | 0.0024 | 0.0027 | 0.0035 | 0.0046 | 0.0064 | 0.0083 | 91% |
| Co–Cl | 2.268 | 1 | 0.0025 | 0.0026 | 0.0033 | 0.0043 | 0.0059 | 0.0077 | 92% |
| Co–Cl | 2.270 | 1 | 0.0025 | 0.0026 | 0.0032 | 0.0042 | 0.0058 | 0.0075 | 93% |
| Co–Cl | 2.272 | 1 | 0.0025 | 0.0026 | 0.0032 | 0.0041 | 0.0056 | 0.0073 | 94% |
| Co–Cl | 2.276 | 1 | 0.0025 | 0.0026 | 0.0033 | 0.0042 | 0.0058 | 0.0076 | 93% |
| Co–Cl | 2.286 | 1 | 0.0026 | 0.0027 | 0.0034 | 0.0044 | 0.0061 | 0.0079 | 93% |
| Co–Cl | 2.295 | 1 | 0.0026 | 0.0027 | 0.0035 | 0.0045 | 0.0063 | 0.0081 | 94% |
| Co–Cl | 2.325 | 1 | 0.0028 | 0.0030 | 0.0039 | 0.0052 | 0.0074 | 0.0096 | 91% |
| Co–Cl | 2.335 | 1 | 0.0029 | 0.0031 | 0.0041 | 0.0054 | 0.0076 | 0.0100 | 89% |
| Cu–Cl | 2.137 | 1 | 0.0022 | 0.0023 | 0.0028 | 0.0035 | 0.0048 | 0.0062 | 94% |
| Cu–Cl | 2.143 | 1 | 0.0022 | 0.0024 | 0.0030 | 0.0038 | 0.0052 | 0.0068 | 94% |
| Cu–Cl | 2.184 | 1 | 0.0025 | 0.0029 | 0.0038 | 0.0050 | 0.0071 | 0.0092 | 91% |
| Cu–Cl | 2.193 | 1 | 0.0027 | 0.0031 | 0.0042 | 0.0057 | 0.0081 | 0.0106 | 90% |
| Cu–Cl | 2.251 | 1 | 0.0030 | 0.0034 | 0.0047 | 0.0064 | 0.0091 | 0.0119 | 91% |
| Cu–Cl | 2.261 | 1 | 0.0029 | 0.0032 | 0.0043 | 0.0058 | 0.0082 | 0.0107 | 90% |
| Cu–Cl | 2.271 | 1 | 0.0033 | 0.0040 | 0.0059 | 0.0081 | 0.0117 | 0.0154 | 90% |
| Cu–Cl | 2.279 | 1 | 0.0034 | 0.0043 | 0.0064 | 0.0089 | 0.0129 | 0.0170 | 87% |
| Cu–Cl | 2.285 | 1 | 0.0034 | 0.0040 | 0.0059 | 0.0082 | 0.0118 | 0.0155 | 88% |
| Cu–Cl | 2.295 | 1 | 0.0032 | 0.0036 | 0.0051 | 0.0069 | 0.0099 | 0.0129 | 89% |
| Cu–Cl | 2.310 | 1 | 0.0036 | 0.0046 | 0.0070 | 0.0099 | 0.0143 | 0.0189 | 83% |
| Cu–Cl | 2.313 | 1 | 0.0037 | 0.0046 | 0.0069 | 0.0097 | 0.0141 | 0.0186 | 87% |
| Cu–Cl | 2.313 | 1 | 0.0036 | 0.0045 | 0.0067 | 0.0094 | 0.0136 | 0.0179 | 87% |
| Cu–Cl | 2.316 | 1 | 0.0037 | 0.0046 | 0.0070 | 0.0097 | 0.0141 | 0.0186 | 85% |
| Cu–Cl | 2.333 | 1 | 0.0040 | 0.0053 | 0.0083 | 0.0117 | 0.0171 | 0.0226 | 85% |
| Cu–Cl | 2.339 | 1 | 0.0039 | 0.0053 | 0.0085 | 0.0121 | 0.0176 | 0.0233 | 81% |
| Cu–Cl | 2.346 | 1 | 0.0040 | 0.0053 | 0.0084 | 0.0118 | 0.0173 | 0.0228 | 81% |
| Cu–Cl | 2.349 | 1 | 0.0041 | 0.0055 | 0.0087 | 0.0123 | 0.0180 | 0.0238 | 81% |
| Cu–Cl | 2.352 | 1 | 0.0041 | 0.0056 | 0.0089 | 0.0126 | 0.0184 | 0.0243 | 81% |
| Cu–Cl | 2.353 | 1 | 0.0041 | 0.0055 | 0.0087 | 0.0123 | 0.0180 | 0.0238 | 83% |
| Cu–Cl | 2.354 | 1 | 0.0041 | 0.0056 | 0.0090 | 0.0128 | 0.0188 | 0.0248 | 79% |
| Cu–Cl | 2.368 | 1 | 0.0044 | 0.0061 | 0.0099 | 0.0141 | 0.0207 | 0.0273 | 81% |
| Cu–Cl | 2.368 | 1 | 0.0045 | 0.0065 | 0.0107 | 0.0153 | 0.0225 | 0.0298 | 81% |
| Cu–Cl | 2.369 | 1 | 0.0045 | 0.0064 | 0.0105 | 0.0150 | 0.0220 | 0.0291 | 82% |
| Cu–Cl | 2.374 | 1 | 0.0043 | 0.0061 | 0.0100 | 0.0143 | 0.0209 | 0.0277 | 81% |
| Cu–Cl | 2.379 | 1 | 0.0045 | 0.0063 | 0.0102 | 0.0146 | 0.0214 | 0.0284 | 78% |
| Cu–Cl | 2.391 | 1 | 0.0047 | 0.0069 | 0.0115 | 0.0165 | 0.0242 | 0.0321 | 77% |
| Cu–Cl | 2.398 | 1 | 0.0048 | 0.0071 | 0.0119 | 0.0171 | 0.0252 | 0.0334 | 82% |
| Cu–Cl | 2.412 | 1 | 0.0052 | 0.0082 | 0.0140 | 0.0203 | 0.0300 | 0.0398 | 74% |
| Cu–Cl | 2.446 | 1 | 0.0059 | 0.0111 | 0.0198 | 0.0290 | 0.0431 | 0.0572 | 69% |
| Cu–Cl | 2.525 | 1 | 0.0061 | 0.0103 | 0.0182 | 0.0266 | 0.0395 | 0.0524 | 64% |

Where a shell is narrow, a measurement sees its thermal σ² and the static variance of its lengths added together. By kind, and split at any gap of over 0.2 Å, these are:

| Pair | Contacts in the primitive cell | Mean length (Å) | Static variance (Å²) | Thermal σ² at 20 K (Å²) | At 300 K | Range of lengths (Å) | Range of σ² at 300 K |
| --- | --- | --- | --- | --- | --- | --- | --- |
| B–Cl | 8 | 1.858 | 0.0008 | 0.0031 | 0.0036 | 1.805 to 1.879 | 0.0030 to 0.0039 |
| Al–Cl | 12 | 2.146 | 0.0002 | 0.0023 | 0.0030 | 2.121 to 2.162 | 0.0028 to 0.0032 |
| P–Cl | 7 | 1.974 | 0.0021 | 0.0018 | 0.0021 | 1.923 to 2.033 | 0.0017 to 0.0026 |
| Cu–P | 1 | 2.164 | 0.0000 | 0.0024 | 0.0046 | 2.164 to 2.164 | 0.0046 to 0.0046 |
| Co–Cl | 8 | 2.291 | 0.0006 | 0.0026 | 0.0045 | 2.268 to 2.335 | 0.0041 to 0.0054 |
| Cu–Cl | 31 | 2.323 | 0.0068 | 0.0039 | 0.0119 | 2.137 to 2.525 | 0.0035 to 0.0290 |

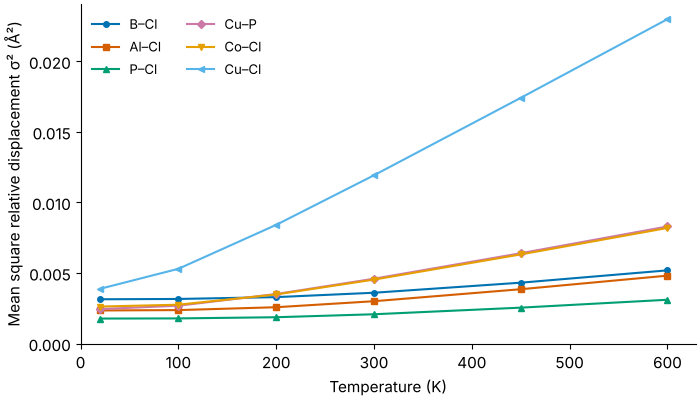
The mean σ² of each kind of near contact in S186. A stiff bond has a small value that rises slowly.

#### Pair distribution

Every pair within 13.5 Å adds a Gaussian of variance σ² at its distance. With ρᵢⱼ(r) the pairs of two elements per Å and per atom, each counted from both of its atoms, ρ the atoms per Å³ and w an element's weight, G(r) = Σ wᵢ·wⱼ·ρᵢⱼ(r)/(⟨w⟩²·r) − 4πr·ρ. Here ρ = 1/24.037. For X-rays w is taken as the atomic number, and for neutrons it is the natural element's scattering length in pymatgen's table. At 300 K, in 1/Å²:

| r (Å) | X-rays | neutrons |
| --- | --- | --- |
| 1.20 | −0.63 | −0.63 |
| 1.30 | −0.68 | −0.68 |
| 1.40 | −0.73 | −0.73 |
| 1.50 | −0.78 | −0.78 |
| 1.60 | −0.84 | −0.84 |
| 1.70 | −0.87 | −0.84 |
| 1.80 | −0.77 | −0.44 |
| 1.90 | −0.40 | −0.05 |
| 2.00 | −0.48 | −0.48 |
| 2.10 | 0.45 | 0.05 |
| 2.20 | 1.59 | 0.65 |
| 2.30 | 1.90 | 0.65 |
| 2.40 | 0.62 | 0.01 |
| 2.50 | −0.53 | −0.74 |
| 2.60 | −1.05 | −1.14 |
| 2.70 | −1.23 | −1.30 |
| 2.80 | −1.24 | −1.31 |
| 2.90 | −1.04 | −1.04 |
| 3.00 | −0.60 | −0.39 |
| 3.10 | −0.35 | −0.02 |
| 3.20 | −0.52 | −0.28 |
| 3.30 | −0.53 | −0.32 |
| 3.40 | 0.07 | 0.47 |
| 3.50 | 0.82 | 1.39 |
| 3.60 | 1.27 | 1.82 |
| 3.70 | 1.38 | 1.83 |
| 3.80 | 1.28 | 1.67 |
| 3.90 | 1.05 | 1.37 |
| 4.00 | 0.80 | 0.99 |
| 4.10 | 0.62 | 0.67 |
| 4.20 | 0.53 | 0.43 |
| 4.30 | 0.40 | 0.19 |
| 4.40 | 0.17 | −0.14 |
| 4.50 | −0.12 | −0.46 |
| 4.60 | −0.43 | −0.76 |
| 4.70 | −0.68 | −0.97 |
| 4.80 | −0.84 | −1.06 |
| 4.90 | −0.89 | −1.03 |
| 5.00 | −0.86 | −0.93 |
| 5.10 | −0.79 | −0.79 |
| 5.20 | −0.72 | −0.70 |
| 5.30 | −0.67 | −0.67 |
| 5.40 | −0.59 | −0.64 |
| 5.50 | −0.46 | −0.60 |
| 5.60 | −0.35 | −0.54 |
| 5.70 | −0.26 | −0.47 |
| 5.80 | −0.20 | −0.36 |
| 5.90 | −0.10 | −0.17 |
| 6.00 | 0.06 | 0.11 |
| 6.10 | 0.30 | 0.49 |
| 6.20 | 0.59 | 0.88 |
| 6.30 | 0.85 | 1.20 |
| 6.40 | 1.01 | 1.37 |
| 6.50 | 1.04 | 1.36 |
| 6.60 | 0.91 | 1.17 |
| 6.70 | 0.67 | 0.82 |
| 6.80 | 0.36 | 0.42 |
| 6.90 | 0.08 | 0.06 |
| 7.00 | −0.12 | −0.19 |
| 7.10 | −0.21 | −0.31 |
| 7.20 | −0.19 | −0.29 |
| 7.30 | −0.07 | −0.17 |
| 7.40 | 0.08 | −0.02 |
| 7.50 | 0.21 | 0.11 |
| 7.60 | 0.29 | 0.20 |
| 7.70 | 0.30 | 0.22 |
| 7.80 | 0.23 | 0.17 |
| 7.90 | 0.10 | 0.05 |
| 8.00 | −0.06 | −0.10 |

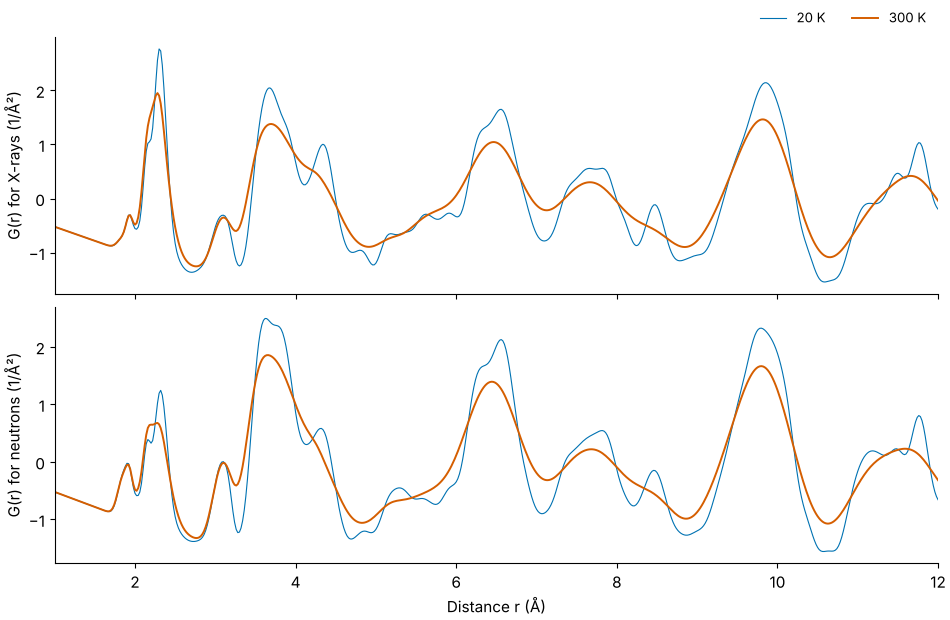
The reduced pair distribution function of S186 at 20 and 300 K, weighted for X-rays and for neutrons. The peaks' widths come from harmonic vibration alone, with no instrument's blur.

#### Kinetic energies and isotopes

An atom's kinetic energy K is half of its share of every mode's energy, and its mean force constant is its mass times its mean square angular frequency. K exceeds the classical 3kT/2 by an amount that, when hot, goes as the force constant over the mass, so among one element's sites the stiffest draws the heavy isotopes most. Modes too soft to count elsewhere are given their classical energy here. For a nominal isotope one unit heavier than the element's mean mass m, whether or not it has one, ln β = (K/kT − 3/2)/(m + 1), to first order in the mass. For the first site below at 300 K that is (66.325/25.852 − 1.5)/(10.81 + 1) = 90.23×10⁻³. Between two phases at equilibrium the difference of their 1000 ln β is the vibrational part of the fractionation, per thousand. In the heaviest elements the nucleus's size matters more.

| Element | Atoms | Nearest neighbour (Å) | K at 20 K (meV) | K at 300 K | K at 600 K | Force constant (N/m) | 1000 ln β at 300 K | At 600 K |
| --- | --- | --- | --- | --- | --- | --- | --- | --- |
| B | 1 | 1.812 | 58.850 | 66.325 | 93.034 | 278 | 90.23 | 25.35 |
| B | 1 | 1.805 | 58.479 | 66.037 | 92.864 | 275 | 89.28 | 25.07 |
| Al | 1 | 2.136 | 34.117 | 50.208 | 83.633 | 266 | 15.80 | 4.20 |
| Al | 1 | 2.121 | 34.301 | 50.307 | 83.691 | 268 | 15.94 | 4.24 |
| Al | 1 | 2.131 | 34.190 | 50.277 | 83.674 | 268 | 15.90 | 4.23 |
| P | 1 | 1.923 | 44.987 | 58.100 | 88.279 | 548 | 23.38 | 6.49 |
| P | 1 | 2.021 | 35.347 | 51.138 | 84.168 | 333 | 14.95 | 4.00 |
| Cl | 1 | 2.268 | 15.982 | 41.618 | 79.005 | 82 | 3.01 | 0.77 |
| Cl | 1 | 1.879 | 20.063 | 43.351 | 79.936 | 136 | 4.85 | 1.26 |
| Cl | 1 | 2.136 | 16.794 | 42.192 | 79.330 | 101 | 3.62 | 0.94 |
| Cl | 1 | 2.033 | 16.834 | 42.499 | 79.505 | 111 | 3.95 | 1.03 |
| Cl | 1 | 1.812 | 17.461 | 42.944 | 79.780 | 128 | 4.42 | 1.18 |
| Cl | 1 | 2.136 | 16.364 | 42.088 | 79.278 | 98 | 3.51 | 0.91 |
| Cl | 1 | 1.877 | 19.100 | 42.956 | 79.730 | 124 | 4.43 | 1.15 |
| Cl | 1 | 2.272 | 15.816 | 41.592 | 78.992 | 81 | 2.99 | 0.76 |
| Cl | 1 | 2.156 | 17.240 | 42.390 | 79.428 | 107 | 3.83 | 0.99 |
| Cl | 1 | 1.937 | 19.068 | 43.989 | 80.350 | 161 | 5.53 | 1.48 |
| Cl | 1 | 2.160 | 17.295 | 42.355 | 79.408 | 105 | 3.80 | 0.98 |
| Cl | 1 | 2.143 | 17.333 | 42.278 | 79.353 | 102 | 3.71 | 0.95 |
| Cl | 1 | 1.923 | 19.968 | 44.358 | 80.560 | 174 | 5.92 | 1.59 |
| Cl | 1 | 2.121 | 17.708 | 42.630 | 79.566 | 115 | 4.09 | 1.07 |
| Cl | 1 | 2.184 | 17.591 | 42.113 | 79.261 | 97 | 3.54 | 0.90 |
| Cl | 1 | 1.875 | 18.848 | 42.897 | 79.702 | 122 | 4.37 | 1.14 |
| Cl | 1 | 2.162 | 16.750 | 42.057 | 79.251 | 96 | 3.48 | 0.90 |
| Cl | 1 | 1.805 | 17.391 | 43.006 | 79.820 | 131 | 4.49 | 1.20 |
| Cl | 1 | 2.137 | 17.548 | 42.301 | 79.364 | 103 | 3.74 | 0.96 |
| Cl | 1 | 2.141 | 17.136 | 42.301 | 79.385 | 104 | 3.74 | 0.97 |
| Cl | 1 | 1.874 | 19.683 | 43.218 | 79.868 | 132 | 4.71 | 1.23 |
| Cl | 1 | 2.152 | 16.667 | 42.100 | 79.277 | 98 | 3.53 | 0.91 |
| Cl | 1 | 2.316 | 17.491 | 41.800 | 79.092 | 87 | 3.21 | 0.81 |
| Cl | 1 | 1.940 | 19.104 | 43.991 | 80.349 | 161 | 5.53 | 1.48 |
| Cl | 1 | 2.139 | 17.038 | 42.290 | 79.380 | 104 | 3.73 | 0.97 |
| Cl | 1 | 2.021 | 17.120 | 42.679 | 79.606 | 117 | 4.14 | 1.09 |
| Cl | 1 | 1.862 | 20.022 | 43.334 | 79.937 | 136 | 4.84 | 1.26 |
| Cl | 1 | 2.159 | 17.068 | 42.157 | 79.304 | 99 | 3.59 | 0.93 |
| Cl | 1 | 2.026 | 16.312 | 42.552 | 79.541 | 114 | 4.00 | 1.05 |
| Cl | 1 | 2.313 | 17.031 | 41.639 | 79.009 | 82 | 3.04 | 0.77 |
| Cl | 1 | 2.156 | 16.846 | 42.132 | 79.292 | 99 | 3.56 | 0.92 |
| Cl | 1 | 1.878 | 18.951 | 42.930 | 79.717 | 123 | 4.41 | 1.15 |
| Cl | 1 | 2.193 | 16.692 | 42.002 | 79.206 | 93 | 3.42 | 0.88 |
| Cl | 1 | 2.276 | 17.303 | 41.852 | 79.123 | 89 | 3.26 | 0.83 |
| Cl | 1 | 1.937 | 19.212 | 44.032 | 80.375 | 163 | 5.58 | 1.50 |
| Cl | 1 | 2.131 | 17.503 | 42.454 | 79.468 | 109 | 3.90 | 1.01 |
| Co | 1 | 2.270 | 15.917 | 41.809 | 79.107 | 146 | 1.96 | 0.50 |
| Co | 1 | 2.268 | 16.017 | 41.842 | 79.125 | 148 | 1.98 | 0.51 |
| Cu | 1 | 2.313 | 8.733 | 39.676 | 78.010 | 46 | 0.54 | 0.14 |
| Cu | 1 | 2.164 | 11.672 | 40.461 | 78.414 | 87 | 1.01 | 0.26 |
| Cu | 1 | 2.251 | 9.400 | 39.953 | 78.153 | 60 | 0.70 | 0.18 |
| Cu | 1 | 2.310 | 8.918 | 39.715 | 78.030 | 48 | 0.56 | 0.14 |
| Cu | 1 | 2.137 | 10.597 | 40.741 | 78.573 | 104 | 1.18 | 0.30 |
| Cu | 1 | 2.316 | 8.327 | 39.608 | 77.975 | 42 | 0.50 | 0.13 |
| Cu | 1 | 2.313 | 8.462 | 39.630 | 77.986 | 44 | 0.51 | 0.13 |
| Cu | 1 | 2.285 | 8.391 | 39.633 | 77.988 | 44 | 0.51 | 0.13 |
| Cu | 1 | 2.184 | 9.532 | 40.224 | 78.297 | 75 | 0.87 | 0.22 |

### Limits

As a test, six supercells were drawn from the harmonic phonons' own distribution of displacements, with zero-point motion. This is the rms force that the harmonic constants miss in them, as a share of the whole, at the first of 100, 300 and 600 K where it passes 40%. A large share need not shift an element's mean frequency much.

| T (K) | All atoms of S186 | B | Al | P | Cl | Co | Cu |
| --- | --- | --- | --- | --- | --- | --- | --- |
| 300 | 36% | 27% | 26% | 26% | 38% | 30% | 57% |
| 600 | 53% | 32% | 32% | 43% | 54% | 45% | 75% |

The motion is harmonic, so the peaks are symmetric. These values have no error bar of their own. For these phonons DFT's structure of S186 was relaxed afresh in the learned potential, which changed it by 3.9% in volume and up to 0.58 Å in an atom's place. The phonons are those of the result, which can differ from the search's structure too. With the force constants interpolated between the supercell's own wave vectors, S186 has imaginary modes down to 0.08i THz, which are left out of any sum that meets them. At q = (−1/13, 1/13, 1/13) in the conventional cell's reciprocal axes, interpolation gives 0.08i THz, and a supercell that holds that wave vector gives 0.18 THz. So that mode is an artefact of the interpolation. The potential has no spins, so magnetic order, its heat capacity and its coupling to the lattice are left out. In S186 53% of the rms force at 600 K isn't harmonic, so its values at that temperature and above are rough. For Cu in S186 57% of the rms force isn't harmonic at 300 K, so that element's motion is rough from there. No separate long-range electric term is added to the phonons, so the splitting of longitudinal from transverse optical modes is missing at Γ and rough near it. Neutrons are strongly absorbed by natural B, and that absorption is left out.
